# Simulated properties of In2Ni3Si3, polymorph S5

The nominal charges in In2Ni3Si3 are In +3, Ni +2 and Si -4. A structure search gave the polymorphs and their orderings their names. “The learned potential” is the interatomic potential of that search. PET-MAD and PET-OMat are open learned potentials, and are named wherever they're used. Our DFT code, like VASP, is a plane-wave DFT code. These logs supplement a report on the compound, whose other calculations supply the inputs that aren't derived here.

S5, an ordered state, as partly relaxed in r²SCAN+rVV10 with no U, in fractional coordinates:
C2/m; a 26.951, b 3.768, c 4.744, α 90.0, β 92.0, γ 90.0
In 4i 0.287 0.000 0.670
In 4i 0.181 0.000 0.869
Si 4i 0.028 0.500 0.767
Si 4i 0.424 0.500 0.753
Si 4i 0.119 0.500 0.539
Ni 4i 0.084 0.000 0.738
Ni 2a 0.000 0.000 0.000
Ni 2c 0.000 0.000 0.500
Ni 4i 0.388 0.000 0.946
In has 1 or 3 Si at 2.75–3.40 Å; Ni has 5 or 6 Si at 2.30–2.61 Å.
By those neighbours, the In polyhedra share corners with one another and form chains; the Ni polyhedra share corners, edges and faces with one another and form sheets. All the bonds between cations and anions together form sheets.

A calculation below may use another cell or other axes, or relax the structure again.

## Magnetism of In2Ni3Si3, polymorph S5

These runs look for the magnetic ground state. They fix a Hubbard U, try several fillings of the open shells, and go on to compare spin orders where there are any to compare.

Starting structure, polymorph S5, from a relaxation in r²SCAN+rVV10 that didn't meet its tolerances
atoms  volume (Å³ an atom)
16     15.047

Our DFT code, linear response in r²SCAN+U, polymorph S5, in a first state, with U in = Ni 4.0 eV, cell repeated 2×2×1
Crystal: 64 atoms, lattice volume = 962.982 Å³
Ni (atom 6 and its equivalents): n₀ = 9.0147, χ₀ = -0.3202 eV⁻¹, χ = -0.0728 eV⁻¹, U = 10.608 eV
Ni (atom 8 and its equivalents): n₀ = 9.0077, χ₀ = -0.3512 eV⁻¹, χ = -0.0755 eV⁻¹, U = 10.372 eV
Ni (atom 9 and its equivalents): n₀ = 9.0081, χ₀ = -0.4006 eV⁻¹, χ = -0.0785 eV⁻¹, U = 10.231 eV
Ni (atom 10 and its equivalents): n₀ = 9.0555, χ₀ = -0.3264 eV⁻¹, χ = -0.0749 eV⁻¹, U = 10.274 eV

Our DFT code, linear response in r²SCAN+U, polymorph S5, in the lowest state of the search below, with U in = Ni 10.39 eV, cell repeated 2×2×1
Crystal: 64 atoms, lattice volume = 962.982 Å³
Ni (atom 6 and its equivalents): n₀ = 8.7798, χ₀ = -0.1059 eV⁻¹, χ = -0.0514 eV⁻¹, U = 10.024 eV
Ni (atom 8 and its equivalents): n₀ = 9.1815, χ₀ = -0.1914 eV⁻¹, χ = -0.0582 eV⁻¹, U = 11.964 eV
Ni (atom 9 and its equivalents): n₀ = 8.7748, χ₀ = -0.0918 eV⁻¹, χ = -0.0460 eV⁻¹, U = 10.869 eV
Ni (atom 10 and its equivalents): n₀ = 8.7473, χ₀ = -0.0661 eV⁻¹, χ = -0.0345 eV⁻¹, U = 13.850 eV



Occupation-matrix control in r²SCAN+U, polymorph S5, Ni with 9 electrons: 5 of 5 starts converged (the shell has 5 high-spin fillings), and the lowest 5 are listed
start                                  above lowest (eV an ion)  gap (eV)  moments (μB)
↑ z2 xz yz x2-y2 xy, ↓ z2 xz yz x2-y2  0.0000                    0.00      Ni |m| 0.01 to 0.93
↑ z2 xz yz x2-y2 xy, ↓ xz yz x2-y2 xy  0.0133                    0.00      Si |m| 0.01 to 0.16 Ni |m| 0.79 to 0.90
↑ z2 xz yz x2-y2 xy, ↓ z2 xz x2-y2 xy  0.0224                    0.00      Ni |m| 0.75 to 0.92
↑ z2 xz yz x2-y2 xy, ↓ z2 yz x2-y2 xy  0.0229                    0.00      Ni |m| 0.78 to 0.92
↑ z2 xz yz x2-y2 xy, ↓ z2 xz yz xy     0.0318                    0.00      Ni |m| 0.87 to 0.95

Our DFT code, U-ramping in r²SCAN+U, polymorph S5 (some columns)
ramp step   1: up U = 0.0000 eV  F+E_penalty+E_count = -61358.18053804 eV  (n_scf = 34, accepted)
ramp step   2: up U = 0.2500 eV  F+E_penalty+E_count = -61357.46432879 eV  (n_scf = 14, accepted)
ramp step   3: up U = 0.5000 eV  F+E_penalty+E_count = -61356.75241251 eV  (n_scf = 14, accepted)
ramp step   4: up U = 1.0000 eV  F+E_penalty+E_count = -61355.34143369 eV  (n_scf = 14, accepted)
ramp step   5: up U = 1.5000 eV  F+E_penalty+E_count = -61353.94754804 eV  (n_scf = 14, accepted)
ramp step   6: up U = 2.2500 eV  F+E_penalty+E_count = -61351.88863831 eV  (n_scf = 21, accepted)
ramp step   7: up U = 3.0000 eV  F+E_penalty+E_count = -61349.86782632 eV  (n_scf = 16, accepted)
ramp step   8: up U = 3.7500 eV  F+E_penalty+E_count = -61347.88484790 eV  (n_scf = 20, accepted)
ramp step   9: up U = 4.5000 eV  F+E_penalty+E_count = -61345.93940455 eV  (n_scf = 15, accepted)
ramp step  10: up U = 5.2500 eV  F+E_penalty+E_count = -61344.03117048 eV  (n_scf = 23, accepted)
ramp step  11: up U = 6.0000 eV  F+E_penalty+E_count = -61342.15980082 eV  (n_scf = 21, accepted)
ramp step  12: up U = 6.7500 eV  F+E_penalty+E_count = -61340.32493843 eV  (n_scf = 21, accepted)
ramp step  13: up U = 7.5000 eV  F+E_penalty+E_count = -61338.52621813 eV  (n_scf = 14, accepted)
ramp step  14: up U = 8.2500 eV  F+E_penalty+E_count = -61336.76326872 eV  (n_scf = 20, accepted)
(the later steps, up to the full U, are left out; the next table has where the ramp ended)

The routes to the ground state at that U, polymorph S5. Each is named for its start, which the run is free to leave. The fillings tried have the nominal charge's count of electrons, or one within an electron of it. Where none of them beat the state that the search began with, an element's lowest filling is that state's
route                          E (eV)        gap (eV)  moments (μB)
lowest of all                  -61332.43421  0.0       Ni +0.84,+0.84,-0.01,+0.90,+0.93,+0.93
each element's lowest filling  -61332.43421  0.0       Ni +0.84,+0.84,-0.01,+0.90,+0.93,+0.93
Our code's search              -61331.9213   0.0       Ni +0.00,+0.00,+0.01,+0.01,+0.00,+0.00
U-ramping                      -61331.92084  0.0       Ni +0.00,+0.00,+0.00,+0.00,+0.00,+0.00

Unlike fillings after relaxation of the cell and atoms in r²SCAN+U+D4, polymorph S5. The spin orders are calculated on filling 2
state                      atoms  volume (Å³ an atom)  space group  E (eV)        gap (eV)  moments (μB)
filling 1 (stopped short)  16     17.324               P-1          -61337.55849  0.0       Ni +0.95,+0.95,+0.05,+0.96,+0.98,+0.98
filling 2                  16     17.689               P-1          -61338.35403  0.0       Si -0.02,-0.02,-0.11,-0.11,-0.00,-0.00 Ni +0.93,+0.93,+0.95,+0.95,+0.97,+0.97

The primitive cell to which the supercells and wavevectors below refer, and its spins, polymorph S5
a =   0.2938   3.9740  -0.0076  (Å; length 3.985)
b =  -0.3255  -0.0266   4.9156  (Å; length 4.926)
c =  14.4428  -0.9257  -0.3521  (Å; length 14.477)
element  fractional position   moment (μB)
Ni       0.9961 0.7894 0.1568  +0.93
Ni       0.0049 0.2101 0.8437  +0.93
Ni       0.0007 0.9997 0.0003  +0.95
Ni       0.0007 0.4997 0.0003  +0.94
Ni       0.4920 0.9655 0.7574  +0.97
Ni       0.5091 0.0339 0.2431  +0.97

The order that is called the lowest from here on, polymorph S5
uuuudddddduu in 101/010/002

The lowest order after its own relaxation in r²SCAN+U+D4, polymorph S5. A supercell has its own k-mesh, so this energy doesn't compare with the primitive cell's
state         atoms  volume (Å³ an atom)  space group  E (eV)         gap (eV)  moments (μB)
lowest order  32     17.737               P-1          -122676.83489  0.0       Ni |m| 0.96 to 0.99



Our DFT code, the lowest of the runs with spin–orbit coupling, polymorph S5. Fully relativistic potentials give this energy a zero of its own.
r²SCAN+U gives a shell that isn't half full too little orbital moment, in an f shell by several times, so its orbital and total moments here are unreliable
Magnetization: |M| = 0.0000 μB,  M = (+0.0000, +0.0000, +0.0000) μB
E sigma→0 (E₀):  -122558.750478 eV
--- Hubbard shell moments (per corrected site; Tr N in electrons; μ in μ_B) ---
  shell 0 (Ni): Tr N=9.1980  μ_S=(-0.0003, +0.0022, +0.0002)  μ_L=(+0.0006, +0.0000, -0.0001)  μ=(+0.0002, +0.0023, +0.0000)
  shell 1 (Ni): Tr N=9.1980  μ_S=(-0.0003, +0.0022, +0.0002)  μ_L=(+0.0005, +0.0000, -0.0001)  μ=(+0.0002, +0.0022, +0.0000)
  shell 2 (Ni): Tr N=9.1836  μ_S=(-0.0001, +0.0285, +0.0002)  μ_L=(-0.0002, +0.0011, +0.0006)  μ=(-0.0003, +0.0296, +0.0007)
  shell 3 (Ni): Tr N=9.2005  μ_S=(-0.0001, +0.0123, -0.0000)  μ_L=(+0.0000, +0.0011, +0.0003)  μ=(-0.0001, +0.0135, +0.0003)
  shell 4 (Ni): Tr N=9.2582  μ_S=(+0.0000, -0.0072, +0.0001)  μ_L=(-0.0011, -0.0013, -0.0000)  μ=(-0.0010, -0.0086, +0.0001)
  (the other shells' lines are left out)

On the structure relaxed in HSE06+D4, polymorph S5 (32 atoms, P-1, 14.803 Å³ an atom). The gaps are between the points of a coarse k-mesh, and so are upper limits
method and order        E (eV)         gap (eV)  net moment (μB)  moments (μB)
HSE06+D4, lowest order  -122525.27131  0.0       0.0              Ni |m| 0.00 to 0.00
runs in which some moments turned over or changed size, to under a third, and which so ended in another state than they started in: that relaxation

Our DFT code, HSE06+D4, polymorph S5: the lowest order once more, with slower mixing, since none of the final hybrid runs ended in it. It is on the structure that r²SCAN+U+D4 relaxed, at 500 eV and on a 3×2×1 k-mesh
Crystal: 32 atoms, lattice volume = 567.595 Å³
Magnetization: 0.3333 μB (184.1667 up, 183.8333 down)
Absolute magnetization: 11.3143 μB (∫|ρ↑−ρ↓|, with the PAW one-centre terms)
E sigma→0 (E₀):  -122514.883004 eV
gap on that mesh (eV): 0.000
element  moment in r²SCAN+U (μB)  in HSE06 (μB)
Ni       +0.99                    +0.72
Ni       +0.99                    +0.72
Ni       +0.96                    +0.63
Ni       +0.97                    +0.85
Ni       -0.97                    -0.85
Ni       -0.97                    -0.85
Ni       -0.99                    -0.71
Ni       -0.99                    -0.71
Ni       -0.96                    -0.63
Ni       -0.97                    -0.84
Ni       +0.97                    +0.86
Ni       +0.97                    +0.86

### Limits

An order is the lowest only among the collinear ones that were tried, and on the one state of the open shells that they started from. Any temperature is for classical spins with fitted couplings. For an open f shell that isn't half filled, those leave out the shell's large anisotropy, and the temperature is no prediction.

## Charges and bonding of In2Ni3Si3 in polymorph S5

It is one ordered structure, in space group C2/m.

Bader's analysis divides space at the surfaces across which the electron density has no gradient, so that each nucleus has a basin. The basins were found in the density of all electrons, rebuilt from the projector-augmented waves, with the weights of Yu and Trinkle in critic2. The smooth valence density was then added up in them, since a grid can't resolve the cusps at the nuclei.

The cell has 16 atoms, and these vectors in Å, which fix the axes x, y and z and all fractional coordinates: a₁ = (0.0000, 3.7679, 0.0000); a₂ = (-0.1766, 0.0000, 4.7412); a₃ = (13.4756, -1.8839, 0.0201). The density is that of r²SCAN+rVV10 in VASP at 600 eV, on a 9×7×3 mesh of k-points, and is tabulated on a grid of 64×80×240 points.

```
       N       E                     dE             d eps       ncg     rms          rms(c)
DAV:   1    -0.227982782414E+03   -0.22798E+03   -0.25843E+01 36308   0.155E+02    0.146E+01
DAV:   2    -0.240801353368E+03   -0.12819E+02   -0.87252E+01 28036   0.451E+02    0.524E+01
DAV:   3    -0.223194531537E+03    0.17607E+02   -0.12515E+02 30572   0.329E+02    0.196E+01
DAV:   4    -0.220947173992E+03    0.22474E+01   -0.12786E+01 32440   0.150E+02    0.943E+00
DAV:   5    -0.220451898222E+03    0.49528E+00   -0.33242E+00 32056   0.798E+01    0.731E+00
DAV:   6    -0.220216389702E+03    0.23551E+00   -0.11642E+00 32852   0.449E+01    0.480E+00
DAV:   7    -0.220032578826E+03    0.18381E+00   -0.63217E-01 35116   0.300E+01    0.226E+00
DAV:   8    -0.220073523237E+03   -0.40944E-01   -0.65173E-01 33828   0.368E+01    0.285E+00
DAV:   9    -0.220014130479E+03    0.59393E-01   -0.27637E-01 32996   0.268E+01    0.562E-01
DAV:  10    -0.220017832037E+03   -0.37016E-02   -0.58524E-02 35412   0.576E+00    0.339E-01
DAV:  11    -0.220021816373E+03   -0.39843E-02   -0.15516E-02 35380   0.470E+00    0.612E-01
DAV:  12    -0.220018019920E+03    0.37965E-02   -0.83016E-03 34564   0.423E+00    0.176E-01
DAV:  13    -0.220018146950E+03   -0.12703E-03   -0.38120E-03 34748   0.136E+00    0.625E-02
DAV:  14    -0.220018143826E+03    0.31238E-05   -0.46017E-04 29756   0.677E-01    0.439E-02
DAV:  15    -0.220018146921E+03   -0.30953E-05   -0.96660E-05 28468   0.303E-01    0.500E-02
DAV:  16    -0.220018136690E+03    0.10232E-04   -0.31297E-05 21612   0.251E-01    0.305E-02
DAV:  17    -0.220018133583E+03    0.31064E-05   -0.90059E-06 13404   0.135E-01
   1 F= -.22001813E+03 E0= -.22000567E+03  d E =-.249349E-01
```

This is critic2's table, with the atoms in order of atomic number. Volumes are in bohr³, each of 0.14818 Å³. The last column has the valence electrons in each basin, and the columns cp, ncp and mult, which label the sites, aren't used. Nor are Pop and Lap, the sums of the whole density and its Laplacian, which the cusps spoil.

```
* Integrated atomic properties
# Integrable properties 1 to 4
# Id   cp   ncp   Name  Z   mult     Volume            Pop             Lap          electrons
  1    1    1      Si   14  --   8.23244936E+01  1.33499928E+01  9.32920052E-02  3.52068192E+00
  2    2    1      Si   14  --   8.23244936E+01  1.33499928E+01  9.32920053E-02  3.52068192E+00
  3    3    2      Si   14  --   8.30019989E+01  1.34844188E+01 -2.29670359E+00  3.46391392E+00
  4    4    2      Si   14  --   8.30019989E+01  1.34844188E+01 -2.29670359E+00  3.46391392E+00
  5    5    3      Si   14  --   9.81925922E+01  1.38310565E+01  1.74988124E-01  3.89411446E+00
  6    6    3      Si   14  --   9.81925922E+01  1.38310565E+01  1.74988124E-01  3.89411446E+00
  7    7    4      Ni   28  --   7.78407016E+01  2.90901686E+01 -3.00203805E-01  1.85350708E+01
  8    8    4      Ni   28  --   7.78407016E+01  2.90901686E+01 -3.00203807E-01  1.85350708E+01
  9    9    5      Ni   28  --   7.77642456E+01  5.23093187E+01 -1.13457835E+00  1.85698678E+01
  10   10   6      Ni   28  --   7.67922699E+01  5.20989018E+01  5.66317208E+00  1.83594468E+01
  11   11   7      Ni   28  --   8.85606702E+01  2.85901554E+01 -5.91067504E-01  1.84951136E+01
  12   12   7      Ni   28  --   8.85606702E+01  2.85901554E+01 -5.91067505E-01  1.84951136E+01
  13   13   8      In   49  --   1.59908904E+02  4.72410995E+01  3.54427204E-02  1.29007516E+01
  14   14   8      In   49  --   1.59908904E+02  4.72410995E+01  3.54427199E-02  1.29007516E+01
  15   15   9      In   49  --   1.45207565E+02  4.70659553E+01  6.19955191E-01  1.27256962E+01
  16   16   9      In   49  --   1.45207565E+02  4.70659553E+01  6.19955191E-01  1.27256962E+01
------------------------------------------------------------------------------------------------
  Sum                            1.62463037E+03  4.89713915E+02  1.52957647E-11  1.83999999E+02
```

critic2 took 3.0 s, reading the grids included, with 16 threads (AMD EPYC).

The basins hold 184.000 of the cell's 184 valence electrons, and fill 240.75 of its 240.75 Å³. An atom's charge is the valence count that the calculation gives it, less the electrons N in its basin. Its radius is that of a sphere of the basin's volume.

| Site | Atoms | Fractional position | Valence | N | Charge (e) | Volume (Å³) | Radius (Å) |
| --- | --- | --- | --- | --- | --- | --- | --- |
| In1 | 2 | 0.287 0.670 0.574 | 13 | 12.901 | +0.099 | 23.70 | 1.78 |
| In2 | 2 | 0.181 0.869 0.362 | 13 | 12.726 | +0.274 | 21.52 | 1.73 |
| Si1 | 2 | 0.528 0.767 0.056 | 4 | 3.521 | +0.479 | 12.20 | 1.43 |
| Si2 | 2 | 0.924 0.753 0.847 | 4 | 3.464 | +0.536 | 12.30 | 1.43 |
| Si3 | 2 | 0.619 0.539 0.239 | 4 | 3.894 | +0.106 | 14.55 | 1.51 |
| Ni1 | 2 | 0.084 0.738 0.167 | 18 | 18.535 | -0.535 | 11.53 | 1.40 |
| Ni2 | 1 | 0.000 0.000 0.000 | 18 | 18.570 | -0.570 | 11.52 | 1.40 |
| Ni3 | 1 | 0.000 0.500 0.000 | 18 | 18.359 | -0.359 | 11.38 | 1.40 |
| Ni4 | 2 | 0.388 0.946 0.775 | 18 | 18.495 | -0.495 | 13.12 | 1.46 |

For an error bar the charges were found again in r²SCAN with lighter settings: 500 eV, a 6×5×2 mesh, a grid of 54×72×192 points and no rVV10.

```
* Integrated atomic properties
# Integrable properties 1 to 4
# Id   cp   ncp   Name  Z   mult     Volume            Pop             Lap          electrons
  1    1    1      Si   14  --   8.26976035E+01  1.32852996E+01 -4.25886101E-01  3.54594475E+00
  2    2    1      Si   14  --   8.26976035E+01  1.32852996E+01 -4.25886102E-01  3.54594475E+00
  3    3    2      Si   14  --   8.41203693E+01  1.35247045E+01  5.26258428E+00  3.51100270E+00
  4    4    2      Si   14  --   8.41203693E+01  1.35247045E+01  5.26258428E+00  3.51100270E+00
  5    5    3      Si   14  --   9.89743030E+01  1.37664499E+01  1.20995424E+00  3.92518023E+00
  6    6    3      Si   14  --   9.89743030E+01  1.37664499E+01  1.20995424E+00  3.92518023E+00
  7    7    4      Ni   28  --   7.70902047E+01  2.78258376E+01  2.86326615E-01  1.84967562E+01
  8    8    4      Ni   28  --   7.70902047E+01  2.78258376E+01  2.86326617E-01  1.84967562E+01
  9    9    5      Ni   28  --   7.69948971E+01  6.85795732E+01  1.52334251E+00  1.85327187E+01
  10   10   6      Ni   28  --   7.62833230E+01  6.83750525E+01 -9.21421095E+00  1.83305145E+01
  11   11   7      Ni   28  --   8.83113240E+01  3.59793621E+01 -1.71916166E+00  1.84766305E+01
  12   12   7      Ni   28  --   8.83113240E+01  3.59793621E+01 -1.71916166E+00  1.84766305E+01
  13   13   8      In   49  --   1.59570019E+02  4.71255609E+01  1.27524369E-01  1.28953633E+01
  14   14   8      In   49  --   1.59570019E+02  4.71255609E+01  1.27524369E-01  1.28953633E+01
  15   15   9      In   49  --   1.44912250E+02  4.67917775E+01 -8.95907528E-01  1.27175169E+01
  16   16   9      In   49  --   1.44912250E+02  4.67917775E+01 -8.95907528E-01  1.27175169E+01
------------------------------------------------------------------------------------------------
  Sum                            1.62463037E+03  5.33552610E+02  2.66147104E-11  1.84000022E+02
```

critic2 took 2.1 s, reading the grids included, with 16 threads (AMD EPYC).

The error bar is the size of the change in each element's mean. It covers the settings, but neither the functional nor the choice of how to divide space.

| Element | First run (e) | Lighter settings (e) | ± |
| --- | --- | --- | --- |
| In | +0.187 | +0.194 | 0.007 |
| Si | +0.374 | +0.339 | 0.034 |
| Ni | -0.498 | -0.468 | 0.030 |

Hirshfeld's rule divides space otherwise. It shares the density at each point among the atoms in proportion to their free, neutral densities, and usually gives smaller charges. Here it was applied to the smooth valence density of the first run.

```
* Integrated atomic properties
# Integrable properties 1 to 4
# Id   cp   ncp   Name  Z   mult     Volume            Pop             Lap          electrons
  1    1    1      Si   14  --   8.60842110E+01  1.36636145E+01  2.32522593E+00  3.90119710E+00
  2    2    1      Si   14  --   8.60842110E+01  1.36636145E+01  2.32522593E+00  3.90119710E+00
  3    3    2      Si   14  --   8.93619056E+01  1.38885239E+01  2.09689690E+00  3.93196531E+00
  4    4    2      Si   14  --   8.93619056E+01  1.38885239E+01  2.09689690E+00  3.93196531E+00
  5    5    3      Si   14  --   9.62708385E+01  1.39018158E+01  1.52046724E+00  4.00924552E+00
  6    6    3      Si   14  --   9.62708385E+01  1.39018158E+01  1.52046724E+00  4.00924552E+00
  7    7    4      Ni   28  --   7.39577819E+01  2.87222235E+01 -1.77317570E+00  1.81006252E+01
  8    8    4      Ni   28  --   7.39577819E+01  2.87222235E+01 -1.77317570E+00  1.81006252E+01
  9    9    5      Ni   28  --   7.24059156E+01  5.18962325E+01 -2.65294750E+00  1.80876163E+01
  10   10   6      Ni   28  --   7.45685731E+01  5.18893984E+01 -2.33612615E+00  1.80910368E+01
  11   11   7      Ni   28  --   8.39393112E+01  2.82908009E+01 -1.63826262E+00  1.81354589E+01
  12   12   7      Ni   28  --   8.39393112E+01  2.82908009E+01 -1.63826262E+00  1.81354589E+01
  13   13   8      In   49  --   1.60958906E+02  4.72877738E+01 -6.61587988E-02  1.29499805E+01
  14   14   8      In   49  --   1.60958906E+02  4.72877738E+01 -6.61587988E-02  1.29499805E+01
  15   15   9      In   49  --   1.48254984E+02  4.72093894E+01  2.95438651E-02  1.28822005E+01
  16   16   9      In   49  --   1.48254984E+02  4.72093894E+01  2.95438650E-02  1.28822005E+01
------------------------------------------------------------------------------------------------
  Sum                            1.62463037E+03  4.89713915E+02  3.68962274E-10  1.83999999E+02
```

critic2 took 10.6 s, reading the grids included, with 16 threads (AMD EPYC).

| Element | Valence | Mean N | Hirshfeld charge (e) | Bader charge (e) |
| --- | --- | --- | --- | --- |
| In | 13 | 12.916 | +0.084 | +0.187 |
| Si | 4 | 3.947 | +0.053 | +0.374 |
| Ni | 18 | 18.108 | -0.108 | -0.498 |

The nominal charges are oxidation states that were assumed with the composition, and not calculated, so they need not be this structure's. Against them the mean Bader charges are In +0.19 for +3 (6%), Si +0.37 for -4 (the opposite sign) and Ni -0.50 for +2 (the opposite sign).

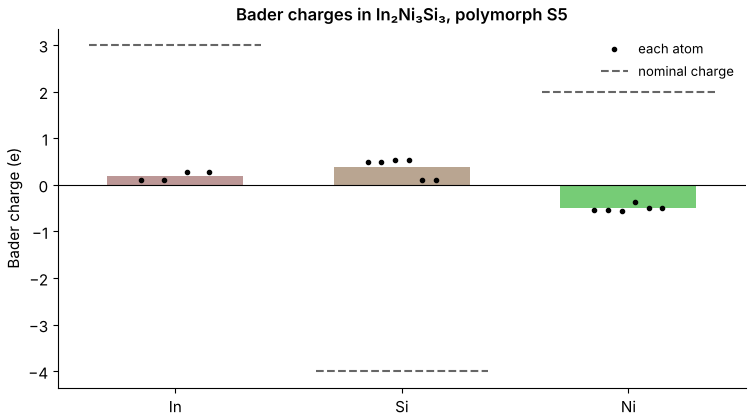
The Bader charge of each atom (dots) and each element's mean (bars), with the assumed nominal charges (dashed).

Neighbours are pairs with no third atom in the sphere that they span, and within 1.2 times either atom's nearest distance, with each distance scaled by the two covalent radii. A contact with under a fifth of the density of the densest one between the same elements is left out, as is one whose line dips twice. Along each pair's straight line the density of all electrons was interpolated, and its least value found. That lies close to the bond critical point of an unbent bond. It is low where closed shells touch, and higher where electrons are shared. Its place divides the distance into two radii.

| Pair | Distance (Å) | In the cell | Least density (e/Å³) | First radius (Å) | Second radius (Å) |
| --- | --- | --- | --- | --- | --- |
| Si3–Ni4 | 2.301 | 2 | 0.495 | 1.10 | 1.20 |
| Si2–Ni4 | 2.321 | 4 | 0.486 | 1.09 | 1.23 |
| Si1–Ni2 | 2.322 | 4 | 0.468 | 1.11 | 1.21 |
| Si2–Ni1 | 2.330 | 2 | 0.468 | 1.10 | 1.23 |
| Si2–Ni2 | 2.332 | 2 | 0.456 | 1.12 | 1.21 |
| Si3–Ni1 | 2.332 | 4 | 0.468 | 1.10 | 1.24 |
| Si1–Ni3 | 2.378 | 4 | 0.434 | 1.17 | 1.21 |
| Si1–Ni1 | 2.415 | 4 | 0.403 | 1.16 | 1.26 |
| Si2–Ni3 | 2.420 | 2 | 0.417 | 1.19 | 1.23 |
| Si2–Ni1 | 2.430 | 2 | 0.384 | 1.22 | 1.22 |
| Si3–Ni4 | 2.459 | 2 | 0.372 | 1.23 | 1.23 |
| Si1–Ni4 | 2.606 | 2 | 0.300 | 1.28 | 1.33 |
| Si2–Si3 | 2.587 | 4 | 0.376 | 1.29 | 1.29 |
| Ni2–Ni3 | 2.372 | 2 | 0.404 | 1.19 | 1.19 |
| Ni1–Ni3 | 2.483 | 2 | 0.339 | 1.24 | 1.24 |
| Ni1–Ni4 | 2.512 | 4 | 0.327 | 1.26 | 1.26 |
| Ni1–Ni2 | 2.612 | 2 | 0.293 | 1.31 | 1.31 |
| In1–Si3 | 2.745 | 2 | 0.312 | 1.40 | 1.35 |
| In2–Si3 | 2.933 | 4 | 0.231 | 1.44 | 1.50 |
| In2–Ni1 | 2.682 | 2 | 0.281 | 1.37 | 1.31 |
| In2–Ni4 | 2.807 | 4 | 0.226 | 1.46 | 1.35 |
| In1–Ni4 | 2.973 | 2 | 0.192 | 1.55 | 1.43 |
| In1–In2 | 2.987 | 4 | 0.224 | 1.49 | 1.49 |
| In1–In2 | 3.035 | 2 | 0.215 | 1.52 | 1.52 |
| In1–In1 | 3.147 | 2 | 0.172 | 1.57 | 1.57 |
| In1–In2 | 3.317 | 4 | 0.139 | 1.66 | 1.66 |

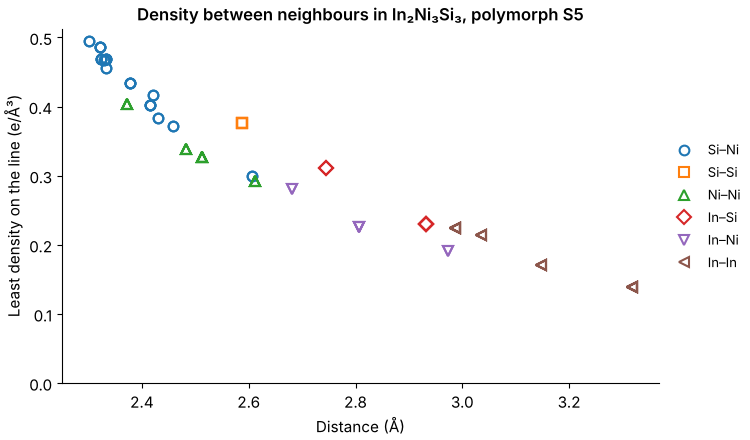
The least electron density on the straight line between each pair of neighbours, against their distance.

This is the density in e/Å³ along the densest contact of each pair of elements, against the share of the way from the first atom to the second.

| Share | Si–Ni, 2.30 Å | Si–Si, 2.59 Å | Ni–Ni, 2.37 Å | In–Si, 2.75 Å | In–Ni, 2.68 Å | In–In, 2.99 Å |
| --- | --- | --- | --- | --- | --- | --- |
| 0.15 | 11.5 | 6.92 | 24.1 | 19.5 | 20.3 | 16.4 |
| 0.20 | 3.04 | 1.64 | 9.8 | 8.92 | 9.73 | 6.4 |
| 0.25 | 1.04 | 0.645 | 3.78 | 3.41 | 3.82 | 2.27 |
| 0.30 | 0.625 | 0.471 | 1.61 | 1.38 | 1.54 | 0.911 |
| 0.35 | 0.541 | 0.426 | 0.833 | 0.677 | 0.722 | 0.462 |
| 0.40 | 0.514 | 0.399 | 0.541 | 0.425 | 0.422 | 0.299 |
| 0.45 | 0.498 | 0.381 | 0.432 | 0.335 | 0.313 | 0.238 |
| 0.50 | 0.497 | 0.376 | 0.404 | 0.312 | 0.282 | 0.224 |
| 0.55 | 0.534 | 0.384 | 0.431 | 0.322 | 0.294 | 0.242 |
| 0.60 | 0.658 | 0.404 | 0.539 | 0.352 | 0.353 | 0.306 |
| 0.65 | 0.994 | 0.434 | 0.83 | 0.394 | 0.512 | 0.47 |
| 0.70 | 1.89 | 0.479 | 1.61 | 0.447 | 0.935 | 0.918 |
| 0.75 | 4.35 | 0.652 | 3.77 | 0.565 | 2.16 | 2.27 |
| 0.80 | 11 | 1.65 | 9.78 | 1.23 | 6 | 6.4 |
| 0.85 | 25.7 | 6.92 | 24 | 5.23 | 17.4 | 16.4 |

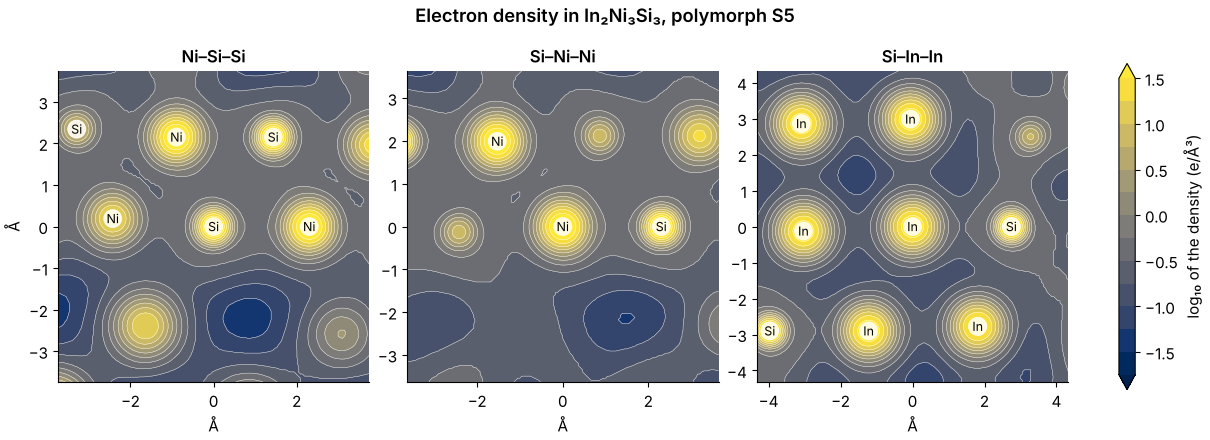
The density of all electrons in planes through Ni–Si–Si, Si–Ni–Ni and Si–In–In, with contours a quarter of a decade apart. Atoms within 0.35 Å of a plane are labelled.

The electron localisation function, ELF, is near 1 where electrons pair, 0.5 in a uniform gas, and near 0 between closed shells. It was found from the smooth valence orbitals on a grid of 24×28×84 points, so it is only qualitative near a nucleus, and means nothing inside the cores. These are its values along the same lines.

| Share | Si–Ni | Si–Si | Ni–Ni | In–Si | In–Ni | In–In |
| --- | --- | --- | --- | --- | --- | --- |
| 0.25 | 0.59 | 0.53 | 0.35 | 0.18 | 0.16 | 0.23 |
| 0.30 | 0.71 | 0.64 | 0.24 | 0.25 | 0.23 | 0.27 |
| 0.35 | 0.76 | 0.69 | 0.18 | 0.25 | 0.23 | 0.24 |
| 0.40 | 0.74 | 0.70 | 0.18 | 0.25 | 0.20 | 0.26 |
| 0.45 | 0.67 | 0.69 | 0.23 | 0.35 | 0.21 | 0.35 |
| 0.50 | 0.51 | 0.69 | 0.26 | 0.54 | 0.26 | 0.41 |
| 0.55 | 0.34 | 0.70 | 0.22 | 0.68 | 0.26 | 0.37 |
| 0.60 | 0.22 | 0.71 | 0.18 | 0.77 | 0.21 | 0.28 |
| 0.65 | 0.20 | 0.70 | 0.18 | 0.80 | 0.18 | 0.26 |
| 0.70 | 0.26 | 0.65 | 0.24 | 0.79 | 0.21 | 0.28 |
| 0.75 | 0.37 | 0.54 | 0.35 | 0.71 | 0.30 | 0.23 |

| Pair | Mean ELF where the density is least |
| --- | --- |
| Si–Ni | 0.55 |
| Si–Si | 0.69 |
| Ni–Ni | 0.25 |
| In–Si | 0.44 |
| In–Ni | 0.25 |
| In–In | 0.36 |

Only the outer shell of Si counts in this ELF, which raises it beside that element even where a bond is ionic. A high value there doesn't show covalent bonding.

Its maxima above 0.6 that lie over 0.45 Å from every nucleus mark bonding pairs, lone pairs, or the closed outer shell of an anion or a cation. One this close to a heavy atom can lie inside its core. In a void with almost no density the function is unreliable. Those over 0.5 Å beyond the nearest atom's covalent radius aren't listed. This is the highest beside each site.

| Nearest site | ELF | Fractional position | Distance (Å) | Next nearest | Its distance (Å) |
| --- | --- | --- | --- | --- | --- |
| Si3 | 0.81 | 0.333 0.500 0.690 | 0.98 | In1 | 1.79 |
| Si2 | 0.79 | 0.042 0.250 0.083 | 0.94 | Ni2 | 1.60 |
| Si1 | 0.74 | 0.667 0.321 0.964 | 0.85 | Ni3 | 1.53 |

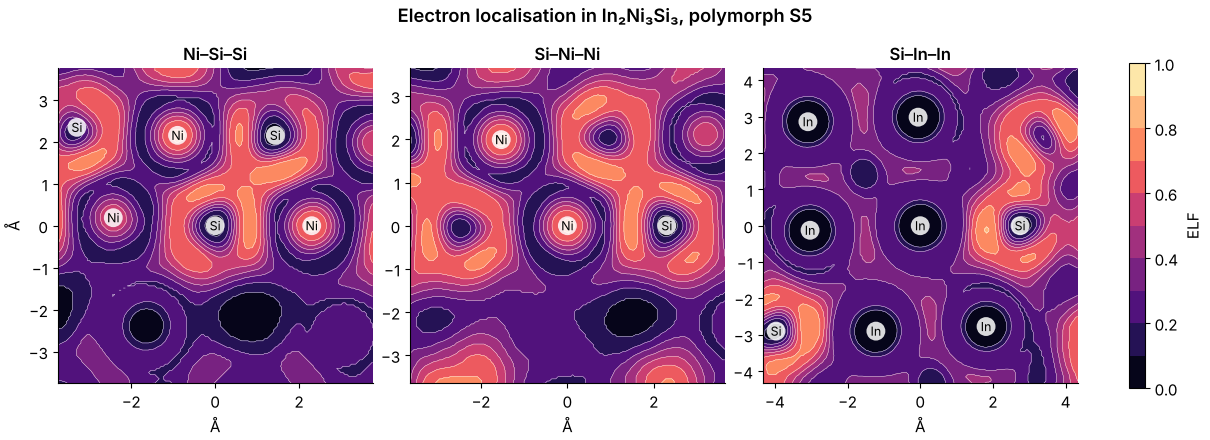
The electron localisation function of the valence electrons in planes through Ni–Si–Si, Si–Ni–Ni and Si–In–In. Atoms within 0.35 Å of a plane are labelled, and values inside their cores mean nothing. Any specks or ragged edges where the density is low are numerical noise.

VASP averages an electron's electrostatic energy in the smooth density over a small sphere round each nucleus. Between atoms of one element, a lower energy tends to bind the core electrons more tightly. It isn't a core level, which also feels exchange and correlation, and the true shape of the atom's own shells inside its sphere. So calculated core levels can split by more or less. These are VASP's values in eV, with the atoms in order of atomic number.

```
 average (electrostatic) potential at core
       1 -84.6728       2 -84.6728       3 -84.4890       4 -84.4890       5 -84.5547
       6 -84.5547       7 -85.6911       8 -85.6911       9 -85.6299      10 -85.4380
      11 -85.2850      12 -85.2850      13 -76.0584      14 -76.0584      15 -76.0627
      16 -76.0627
```

| Site | Energy at the core (eV) | Below the element's mean (eV) | Madelung potential of the Bader charges (V) | Of the nominal charges (V) |
| --- | --- | --- | --- | --- |
| In1 | -76.058 | 0.00 | +2.74 | +55.51 |
| In2 | -76.063 | 0.00 | -0.25 | +34.58 |
| Si1 | -84.673 | +0.10 | -8.04 | -41.97 |
| Si2 | -84.489 | -0.08 | -7.71 | -17.20 |
| Si3 | -84.555 | -0.02 | -2.06 | +21.73 |
| Ni1 | -85.691 | +0.19 | +2.48 | -68.44 |
| Ni2 | -85.630 | +0.13 | +2.38 | -106.14 |
| Ni3 | -85.438 | -0.07 | +0.42 | -105.49 |
| Ni4 | -85.285 | -0.22 | +3.30 | -38.94 |

The Madelung potentials are Ewald sums over point charges at the other nuclei. A higher one binds electrons more tightly, but it leaves out the atom's own charge and the shapes of its neighbours, so it need not follow small shifts. Their energy, E = ½ Σ qV, is -0.73 eV per atom with the Bader charges and -0.40 with the nominal ones.

## Vibrations at the zone centre, in DFT: polymorph S5 of In2Ni3Si3

### The relaxed cell

Frequencies are curvatures of the energy at its minimum, and a low one moves a lot with a small error in the structure. So the cell and the atoms were relaxed again with the settings that give the forces: r²SCAN+rVV10 in our DFT code, with projector-augmented waves up to 500 eV and a mesh of 10×8×3 k-points through Γ. All the runs here are without spin polarisation or spin–orbit coupling, so what follows holds for the unpolarised crystal only. Our DFT code's steps follow, between which the energy can also shift slightly as the basis follows the cell. The aim was forces under 0.004 eV/Å and stresses under 0.01 GPa.

| Step | Energy above the lowest (meV/atom) | Largest force component (eV/Å) | Pressure (GPa) |
| --- | --- | --- | --- |
| 1 | 0.215 | 0.0332 | -0.093 |
| 2 | 0.127 | 0.0272 | -0.075 |
| 3 | 0.055 | 0.0355 | -0.032 |
| 4 | 0.007 | 0.0128 | 0.015 |
| 5 | 0.000 | 0.0028 | -0.001 |

The volume went from 15.047 to 14.983 Å³ per atom. The total energy at rest is -3833.8724 eV per atom, which compares only with runs of the same build and settings. The space group is P-1 and the point group -1. The primitive cell that it returned, averaged over that symmetry, has these vectors, as rows in Å. They fix the Cartesian axes x, y and z of every tensor below:

```
-0.0001   3.7732   0.0003
-0.1610   0.0004   4.7469
13.3838  -1.8871   0.0208
```

| Atom | Fractional coordinates in the primitive cell |
| --- | --- |
| Si1 | 0.52799 0.76717 0.05593 |
| Si2 | 0.47201 0.23283 0.94407 |
| Si3 | 0.92263 0.75542 0.84636 |
| Si4 | 0.07737 0.24458 0.15364 |
| Si5 | 0.62013 0.53584 0.23955 |
| Si6 | 0.37987 0.46416 0.76045 |
| Ni1 | 0.08455 0.73508 0.16849 |
| Ni2 | 0.91545 0.26492 0.83151 |
| Ni3 | 0.00000 0.00000 0.00000 |
| Ni4 | 0.00000 0.50000 0.00000 |
| Ni5 | 0.38624 0.94879 0.77356 |
| Ni6 | 0.61376 0.05121 0.22644 |
| In1 | 0.28576 0.67229 0.57287 |
| In2 | 0.71424 0.32771 0.42713 |
| In3 | 0.18243 0.87038 0.36333 |
| In4 | 0.81757 0.12962 0.63667 |

On the 10×8×3 k-mesh, r²SCAN+rVV10 gives this structure no gap. The levels are filled as a metal's, with a Gaussian smearing of 0.1 eV, and the frequencies can depend on both that width and the mesh. The response to an electric field wasn't calculated, as that is done here only for gaps above 0.3 eV.

### Displaced cells and force constants

Each atom that symmetry doesn't relate to an earlier one was moved by 0.015 Å, in as many directions as its site's symmetry needs, and in both senses unless symmetry turns one into the other. That takes 48 cells, where there would be 96 without symmetry. Our DFT code returned these energies in eV (at zero smearing) and forces along x, y and z in eV/Å, with the shifts in Å:

```
at rest; energy -61341.958134
Si1 0.00058 -0.00006 -0.00045
Si2 -0.00058 0.00006 0.00045
Si3 -0.00277 0.00030 -0.00016
Si4 0.00277 -0.00030 0.00016
Si5 -0.00046 0.00020 -0.00059
Si6 0.00046 -0.00020 0.00059
Ni1 -0.00164 0.00032 -0.00107
Ni2 0.00164 -0.00032 0.00107
Ni3 0.00000 0.00000 0.00000
Ni4 0.00000 0.00000 0.00000
Ni5 0.00067 0.00010 -0.00208
Ni6 -0.00067 -0.00010 0.00208
In1 -0.00151 -0.00056 0.00020
In2 0.00151 0.00056 -0.00020
In3 0.00077 -0.00085 0.00014
In4 -0.00077 0.00085 -0.00014

Si1 moved by 0.00000 0.01500 0.00000; energy -61341.956623
Si1 0.00136 -0.19925 -0.00068
Si2 -0.00070 0.01934 0.00050
Si3 -0.00284 0.00151 -0.00013
Si4 0.00283 0.00418 0.00017
Si5 -0.00051 0.00361 -0.00064
Si6 0.00066 0.00103 0.00055
Ni1 -0.00046 0.03864 -0.00111
Ni2 0.00152 0.00068 0.00109
Ni3 -0.00125 0.07722 0.00167
Ni4 -0.00069 0.04948 -0.00143
Ni5 0.00072 0.00070 -0.00209
Ni6 -0.00066 0.00151 0.00210
In1 -0.00151 -0.00011 0.00022
In2 0.00151 0.00113 -0.00026
In3 0.00076 -0.00068 0.00019
In4 -0.00073 0.00102 -0.00015

Si1 moved by 0.00000 -0.01500 0.00000; energy -61341.956658
Si1 0.00102 0.19914 -0.00067
Si2 -0.00065 -0.01923 0.00035
Si3 -0.00277 -0.00090 -0.00019
Si4 0.00280 -0.00479 0.00016
Si5 -0.00039 -0.00322 -0.00060
Si6 0.00029 -0.00142 0.00063
Ni1 -0.00002 -0.03799 -0.00120
Ni2 0.00176 -0.00133 0.00109
Ni3 -0.00127 -0.07722 0.00181
Ni4 -0.00082 -0.04948 -0.00137
Ni5 0.00066 -0.00050 -0.00209
Ni6 -0.00059 -0.00171 0.00207
In1 -0.00151 -0.00101 0.00016
In2 0.00150 -0.00001 -0.00012
In3 0.00082 -0.00103 0.00011
In4 -0.00083 0.00069 -0.00013

Si1 moved by -0.00051 0.00000 0.01499; energy -61341.957530
Si1 0.03011 -0.00007 -0.08331
Si2 -0.00876 0.00013 0.01962
Si3 -0.00246 0.00043 -0.00193
Si4 0.00129 -0.00038 0.01063
Si5 -0.00779 0.00032 0.00296
Si6 0.00000 -0.00036 0.00029
Ni1 -0.00041 0.00037 0.00147
Ni2 0.00113 -0.00037 0.00098
Ni3 -0.01771 -0.00006 0.02742
Ni4 0.00758 -0.00003 0.02382
Ni5 -0.00004 0.00017 -0.00143
Ni6 -0.00333 -0.00015 -0.00038
In1 -0.00217 -0.00051 0.00043
In2 0.00171 0.00053 0.00032
In3 0.00194 -0.00089 -0.00063
In4 -0.00107 0.00088 -0.00024

Si1 moved by 0.00051 0.00000 -0.01499; energy -61341.957490
Si1 -0.02713 -0.00003 0.08187
Si2 0.00684 -0.00002 -0.01809
Si3 -0.00293 0.00018 0.00159
Si4 0.00430 -0.00023 -0.01025
Si5 0.00695 0.00009 -0.00412
Si6 0.00095 -0.00005 0.00095
Ni1 -0.00293 0.00028 -0.00360
Ni2 0.00209 -0.00029 0.00116
Ni3 0.01697 0.00006 -0.02706
Ni4 -0.00822 0.00003 -0.02450
Ni5 0.00138 0.00004 -0.00273
Ni6 0.00217 -0.00006 0.00468
In1 -0.00087 -0.00060 -0.00005
In2 0.00132 0.00059 -0.00072
In3 -0.00039 -0.00082 0.00091
In4 -0.00050 0.00083 -0.00004

Si1 moved by 0.01485 -0.00209 0.00002; energy -61341.957315
Si1 -0.09821 0.02776 0.02430
Si2 0.00758 -0.00265 -0.00670
Si3 0.00828 0.00006 0.00020
Si4 -0.00486 -0.00090 -0.00255
Si5 0.02307 -0.00031 -0.00900
Si6 0.00280 -0.00031 0.00122
Ni1 0.02168 -0.00560 -0.00453
Ni2 0.00422 -0.00048 0.00174
Ni3 0.01379 -0.01035 -0.01322
Ni4 0.01253 -0.00667 0.00707
Ni5 0.00172 -0.00006 -0.00141
Ni6 0.00340 -0.00031 0.00405
In1 -0.00216 -0.00072 0.00045
In2 0.00211 0.00055 -0.00054
In3 0.00345 -0.00089 -0.00017
In4 0.00062 0.00087 -0.00090

Si1 moved by -0.01485 0.00209 -0.00002; energy -61341.957448
Si1 0.09656 -0.02819 -0.02556
Si2 -0.00905 0.00279 0.00817
Si3 -0.01381 0.00056 -0.00057
Si4 0.00998 0.00028 0.00274
Si5 -0.02302 0.00069 0.00737
Si6 -0.00184 -0.00008 -0.00014
Ni1 -0.02376 0.00542 0.00220
Ni2 -0.00097 -0.00016 0.00038
Ni3 -0.01361 0.01107 0.01360
Ni4 -0.01250 0.00711 -0.00729
Ni5 -0.00035 0.00026 -0.00273
Ni6 -0.00380 0.00010 0.00065
In1 -0.00090 -0.00040 -0.00006
In2 0.00097 0.00056 0.00015
In3 -0.00175 -0.00083 0.00046
In4 -0.00214 0.00084 0.00062

Si3 moved by 0.00000 0.01500 0.00000; energy -61341.957223
Si1 0.00052 0.00115 -0.00033
Si2 -0.00059 0.00454 0.00041
Si3 -0.00049 -0.11998 -0.00074
Si4 0.00273 -0.00034 0.00011
Si5 -0.00054 0.00002 -0.00060
Si6 0.00002 0.03623 -0.00023
Ni1 -0.00157 0.00206 -0.00108
Ni2 0.00156 -0.00591 0.00132
Ni3 -0.00007 0.00131 -0.00001
Ni4 -0.00010 0.00709 0.00002
Ni5 -0.00081 0.07134 -0.00095
Ni6 -0.00065 -0.00017 0.00206
In1 -0.00151 -0.00023 0.00032
In2 0.00150 0.00004 -0.00032
In3 0.00076 -0.00102 0.00020
In4 -0.00076 0.00389 -0.00017

Si3 moved by 0.00000 -0.01500 0.00000; energy -61341.957239
Si1 0.00069 -0.00126 -0.00058
Si2 -0.00067 -0.00443 0.00057
Si3 -0.00010 0.12060 -0.00067
Si4 0.00272 -0.00027 0.00019
Si5 -0.00035 0.00037 -0.00060
Si6 -0.00034 -0.03662 -0.00034
Ni1 -0.00179 -0.00142 -0.00105
Ni2 0.00166 0.00527 0.00116
Ni3 -0.00024 -0.00131 -0.00007
Ni4 -0.00008 -0.00709 0.00003
Ni5 -0.00078 -0.07114 -0.00076
Ni6 -0.00070 -0.00003 0.00210
In1 -0.00154 -0.00088 0.00007
In2 0.00150 0.00108 -0.00008
In3 0.00079 -0.00069 0.00009
In4 -0.00076 -0.00218 -0.00006

Si3 moved by -0.00051 0.00000 0.01499; energy -61341.956883
Si1 0.00054 -0.00002 -0.00224
Si2 -0.00298 0.00006 0.01089
Si3 0.00150 0.00028 -0.16855
Si4 0.00439 -0.00034 0.00409
Si5 -0.00186 0.00028 -0.00025
Si6 0.01903 -0.00021 0.02285
Ni1 -0.00197 0.00037 0.00028
Ni2 -0.00125 -0.00037 0.07813
Ni3 0.02203 -0.00001 0.01292
Ni4 -0.01074 -0.00003 0.01092
Ni5 -0.02524 0.00012 0.02342
Ni6 -0.00036 -0.00016 0.00178
In1 -0.00242 -0.00055 0.00036
In2 0.00170 0.00054 -0.00065
In3 0.00087 -0.00089 0.00040
In4 -0.00322 0.00091 0.00565

Si3 moved by 0.00051 0.00000 -0.01499; energy -61341.956840
Si1 0.00052 -0.00008 0.00130
Si2 0.00189 0.00005 -0.00992
Si3 -0.00655 0.00033 0.17055
Si4 0.00117 -0.00027 -0.00378
Si5 0.00096 0.00012 -0.00094
Si6 -0.01865 -0.00019 -0.02191
Ni1 -0.00136 0.00027 -0.00242
Ni2 0.00393 -0.00028 -0.07807
Ni3 -0.02119 0.00001 -0.01287
Ni4 0.01148 0.00003 -0.01112
Ni5 0.02581 0.00008 -0.02737
Ni6 -0.00099 -0.00004 0.00237
In1 -0.00056 -0.00057 0.00002
In2 0.00130 0.00057 0.00024
In3 0.00066 -0.00082 -0.00012
In4 0.00159 0.00080 -0.00595

Si3 moved by 0.01485 -0.00209 0.00002; energy -61341.956952
Si1 0.01165 -0.00026 0.00009
Si2 -0.00801 -0.00056 -0.00120
Si3 -0.15063 0.01621 -0.00194
Si4 0.01408 -0.00030 0.00216
Si5 0.00180 0.00022 -0.00099
Si6 0.01403 -0.00502 0.01526
Ni1 0.00002 0.00005 -0.00167
Ni2 0.00902 0.00053 -0.00124
Ni3 0.04383 -0.00013 0.02055
Ni4 0.02347 -0.00098 -0.00993
Ni5 0.02659 -0.00933 -0.02274
Ni6 -0.00161 -0.00009 0.00179
In1 0.00329 -0.00062 0.00074
In2 0.00307 0.00063 -0.00054
In3 0.00145 -0.00080 0.00068
In4 0.00795 0.00043 -0.00104

Si3 moved by -0.01485 0.00209 -0.00002; energy -61341.957117
Si1 -0.01045 0.00014 -0.00107
Si2 0.00684 0.00067 0.00223
Si3 0.14043 -0.01698 0.00049
Si4 -0.00835 -0.00032 -0.00182
Si5 -0.00277 0.00017 -0.00019
Si6 -0.01305 0.00499 -0.01458
Ni1 -0.00331 0.00060 -0.00048
Ni2 -0.00550 -0.00117 0.00359
Ni3 -0.04101 0.00022 -0.01867
Ni4 -0.02144 0.00101 0.00868
Ni5 -0.02551 0.01041 0.01926
Ni6 0.00028 -0.00012 0.00235
In1 -0.00644 -0.00049 -0.00040
In2 -0.00009 0.00049 0.00012
In3 0.00003 -0.00091 -0.00040
In4 -0.00967 0.00128 0.00090

Si5 moved by 0.00000 0.01500 0.00000; energy -61341.957141
Si1 0.00054 0.00336 -0.00033
Si2 -0.00052 0.00128 0.00030
Si3 -0.00277 0.00013 -0.00009
Si4 0.00222 0.03612 -0.00065
Si5 0.00132 -0.13061 -0.00161
Si6 0.00052 0.00027 0.00056
Ni1 -0.00317 0.07766 0.00022
Ni2 0.00167 -0.00034 0.00115
Ni3 0.00000 -0.00226 -0.00001
Ni4 0.00003 0.00153 0.00003
Ni5 0.00055 0.00002 -0.00209
Ni6 -0.00054 -0.00179 0.00231
In1 -0.00152 0.00122 0.00036
In2 0.00140 -0.00037 -0.00030
In3 0.00103 0.01262 0.00034
In4 -0.00076 0.00115 -0.00019

Si5 moved by 0.00000 -0.01500 0.00000; energy -61341.957162
Si1 0.00060 -0.00347 -0.00057
Si2 -0.00063 -0.00117 0.00060
Si3 -0.00278 0.00048 -0.00024
Si4 0.00205 -0.03673 -0.00063
Si5 0.00152 0.13101 -0.00170
Si6 0.00044 -0.00067 0.00062
Ni1 -0.00304 -0.07702 0.00041
Ni2 0.00160 -0.00031 0.00100
Ni3 -0.00001 0.00226 0.00005
Ni4 0.00001 -0.00153 0.00001
Ni5 0.00080 0.00018 -0.00207
Ni6 -0.00079 0.00159 0.00217
In1 -0.00151 -0.00234 0.00007
In2 0.00138 0.00148 -0.00003
In3 0.00113 -0.01433 0.00042
In4 -0.00076 0.00056 -0.00010

Si5 moved by -0.00051 0.00000 0.01499; energy -61341.956899
Si1 -0.00858 -0.00007 0.00296
Si2 0.00003 0.00001 0.00016
Si3 -0.00326 0.00031 0.00021
Si4 0.01702 -0.00026 0.02231
Si5 0.02240 0.00025 -0.16082
Si6 0.00174 -0.00022 0.00091
Ni1 -0.02631 0.00041 0.02677
Ni2 0.00265 -0.00033 0.00097
Ni3 -0.00184 -0.00001 0.00203
Ni4 -0.00009 0.00004 0.00133
Ni5 -0.00008 0.00013 -0.00197
Ni6 0.00298 -0.00015 0.08711
In1 -0.00103 -0.00058 0.00095
In2 -0.01778 0.00052 0.00453
In3 0.01160 -0.00092 0.01250
In4 0.00054 0.00087 0.00007

Si5 moved by 0.00051 0.00000 -0.01499; energy -61341.956933
Si1 0.00953 -0.00004 -0.00400
Si2 -0.00117 0.00010 0.00074
Si3 -0.00230 0.00030 -0.00054
Si4 -0.01211 -0.00035 -0.02216
Si5 -0.02204 0.00014 0.16231
Si6 -0.00077 -0.00017 0.00026
Ni1 0.02233 0.00023 -0.02877
Ni2 0.00066 -0.00031 0.00118
Ni3 0.00173 0.00001 -0.00202
Ni4 0.00012 -0.00003 -0.00132
Ni5 0.00140 0.00007 -0.00219
Ni6 -0.00476 -0.00005 -0.08564
In1 -0.00198 -0.00053 -0.00055
In2 0.02113 0.00059 -0.00477
In3 -0.00969 -0.00079 -0.01218
In4 -0.00209 0.00084 -0.00035

Si5 moved by 0.01485 -0.00209 0.00002; energy -61341.957366
Si1 0.02311 -0.00060 -0.00673
Si2 0.00171 0.00007 0.00005
Si3 -0.00049 0.00025 -0.00149
Si4 0.01636 -0.00503 0.01899
Si5 -0.10981 0.01785 0.01743
Si6 -0.00416 -0.00023 0.00168
Ni1 0.01888 -0.01007 -0.01806
Ni2 0.00435 -0.00031 0.00260
Ni3 -0.00302 0.00024 -0.00048
Ni4 0.00660 -0.00028 -0.00093
Ni5 -0.00101 0.00009 -0.00222
Ni6 0.00049 0.00019 -0.00679
In1 0.00089 -0.00081 -0.00039
In2 0.03768 0.00080 -0.01622
In3 0.00954 -0.00293 0.01227
In4 -0.00111 0.00078 0.00028

Si5 moved by -0.01485 0.00209 -0.00002; energy -61341.957253
Si1 -0.02296 0.00047 0.00635
Si2 -0.00298 0.00004 0.00079
Si3 -0.00504 0.00038 0.00116
Si4 -0.01073 0.00479 -0.01933
Si5 0.10705 -0.01847 -0.01877
Si6 0.00510 -0.00018 -0.00051
Ni1 -0.02227 0.01155 0.01649
Ni2 -0.00109 -0.00033 -0.00044
Ni3 0.00294 -0.00024 0.00045
Ni4 -0.00646 0.00026 0.00095
Ni5 0.00235 0.00012 -0.00192
Ni6 -0.00147 -0.00041 0.01136
In1 -0.00385 -0.00031 0.00080
In2 -0.03227 0.00036 0.01477
In3 -0.00786 0.00104 -0.01161
In4 -0.00046 0.00093 -0.00055

Ni1 moved by 0.00000 0.01500 0.00000; energy -61341.957116
Si1 -0.00093 0.03827 -0.00035
Si2 -0.00058 0.00106 0.00043
Si3 -0.00278 0.00204 -0.00012
Si4 0.00285 -0.00589 0.00031
Si5 0.00097 0.07754 -0.00196
Si6 0.00048 -0.00021 0.00059
Ni1 -0.00249 -0.13599 -0.00119
Ni2 0.00170 -0.00062 0.00107
Ni3 0.00008 -0.01034 -0.00001
Ni4 0.00021 -0.01353 0.00008
Ni5 0.00067 0.00073 -0.00211
Ni6 -0.00009 0.05158 0.00328
In1 -0.00151 -0.00025 0.00021
In2 0.00151 0.00068 -0.00018
In3 0.00069 -0.00596 0.00007
In4 -0.00078 0.00088 -0.00014

Ni1 moved by 0.00000 -0.01500 0.00000; energy -61341.957109
Si1 -0.00062 -0.03837 -0.00042
Si2 -0.00054 -0.00095 0.00051
Si3 -0.00271 -0.00143 -0.00022
Si4 0.00270 0.00528 0.00038
Si5 0.00099 -0.07714 -0.00213
Si6 0.00046 -0.00018 0.00061
Ni1 -0.00301 0.13663 -0.00130
Ni2 0.00156 -0.00003 0.00106
Ni3 0.00012 0.01034 -0.00008
Ni4 0.00025 0.01353 0.00017
Ni5 0.00066 -0.00053 -0.00208
Ni6 0.00013 -0.05179 0.00352
In1 -0.00152 -0.00087 0.00018
In2 0.00154 0.00044 -0.00019
In3 0.00076 0.00425 0.00011
In4 -0.00078 0.00082 -0.00012

Ni1 moved by -0.00051 0.00000 0.01499; energy -61341.956921
Si1 -0.00349 0.00000 0.00191
Si2 -0.00004 0.00006 0.00040
Si3 -0.00342 0.00028 0.00118
Si4 -0.00031 -0.00023 0.07733
Si5 -0.01837 0.00011 0.02735
Si6 0.00192 -0.00012 0.00051
Ni1 -0.01618 0.00037 -0.16432
Ni2 0.00248 -0.00032 -0.00019
Ni3 -0.01385 0.00002 0.00598
Ni4 0.02632 0.00003 0.00665
Ni5 0.00050 0.00005 -0.00240
Ni6 0.01505 -0.00022 0.04336
In1 -0.00185 -0.00054 0.00084
In2 0.00179 0.00058 -0.00081
In3 0.00919 -0.00085 0.00248
In4 0.00027 0.00079 -0.00028

Ni1 moved by 0.00051 0.00000 -0.01499; energy -61341.956893
Si1 0.00485 -0.00011 -0.00279
Si2 -0.00124 0.00005 0.00051
Si3 -0.00210 0.00032 -0.00150
Si4 0.00528 -0.00038 -0.07886
Si5 0.01803 0.00029 -0.02861
Si6 -0.00098 -0.00027 0.00069
Ni1 0.01264 0.00028 0.16364
Ni2 0.00083 -0.00032 0.00231
Ni3 0.01328 -0.00002 -0.00580
Ni4 -0.02667 -0.00003 -0.00653
Ni5 0.00081 0.00015 -0.00178
Ni6 -0.01538 0.00002 -0.03897
In1 -0.00115 -0.00058 -0.00044
In2 0.00131 0.00053 0.00047
In3 -0.00772 -0.00086 -0.00234
In4 -0.00180 0.00092 0.00000

Ni1 moved by 0.01485 -0.00209 0.00002; energy -61341.957111
Si1 0.02277 -0.00526 0.00167
Si2 0.00187 -0.00019 0.00009
Si3 -0.00115 0.00017 -0.00042
Si4 0.01013 0.00042 -0.00196
Si5 0.02027 -0.01108 -0.02428
Si6 0.00323 -0.00017 0.00165
Ni1 -0.14391 0.01992 -0.02031
Ni2 -0.00884 -0.00021 0.00152
Ni3 0.02044 0.00142 -0.00794
Ni4 0.04572 0.00187 0.02300
Ni5 0.00110 0.00004 -0.00243
Ni6 -0.00623 -0.00758 0.02044
In1 -0.00434 -0.00062 0.00036
In2 0.00524 0.00047 -0.00105
In3 0.03522 -0.00004 0.00917
In4 -0.00152 0.00084 0.00050

Ni1 moved by -0.01485 0.00209 -0.00002; energy -61341.956978
Si1 -0.02264 0.00589 -0.00235
Si2 -0.00328 0.00033 0.00085
Si3 -0.00452 0.00044 0.00009
Si4 -0.00436 -0.00104 0.00243
Si5 -0.02089 0.01064 0.02246
Si6 -0.00222 -0.00024 -0.00050
Ni1 0.14256 -0.01866 0.01850
Ni2 0.01247 -0.00044 0.00062
Ni3 -0.02192 -0.00151 0.00893
Ni4 -0.04817 -0.00200 -0.02452
Ni5 0.00032 0.00017 -0.00184
Ni6 0.00462 0.00704 -0.01631
In1 0.00119 -0.00050 0.00005
In2 -0.00200 0.00061 0.00062
In3 -0.03116 -0.00162 -0.00830
In4 0.00002 0.00088 -0.00073

Ni3 moved by 0.00000 0.01500 0.00000; energy -61341.957340
Si1 0.00176 0.07718 -0.00229
Si2 -0.00161 0.07728 0.00217
Si3 -0.00256 0.00161 -0.00012
Si4 0.00258 0.00100 0.00010
Si5 -0.00049 -0.00206 -0.00059
Si6 0.00034 -0.00245 0.00057
Ni1 -0.00177 -0.01002 -0.00104
Ni2 0.00181 -0.01066 0.00108
Ni3 -0.00018 -0.10572 0.00009
Ni4 -0.00006 -0.03143 0.00009
Ni5 0.00074 0.00239 -0.00214
Ni6 -0.00063 0.00219 0.00206
In1 -0.00148 -0.00036 0.00017
In2 0.00153 0.00076 -0.00019
In3 0.00078 -0.00072 0.00015
In4 -0.00074 0.00099 -0.00010

Ni3 moved by -0.00051 0.00000 0.01499; energy -61341.956020
Si1 -0.01302 -0.00012 0.02668
Si2 -0.01510 -0.00001 0.02803
Si3 0.01510 0.00033 0.01260
Si4 0.02153 -0.00028 0.01297
Si5 -0.00078 0.00017 0.00148
Si6 0.00003 -0.00023 0.00268
Ni1 -0.01059 0.00036 0.00484
Ni2 -0.00788 -0.00029 0.00724
Ni3 0.02104 0.00011 -0.28145
Ni4 -0.01405 -0.00009 0.18475
Ni5 0.00254 0.00012 -0.00218
Ni6 0.00110 -0.00009 0.00196
In1 -0.00123 -0.00058 0.00028
In2 0.00178 0.00053 -0.00010
In3 0.00052 -0.00082 0.00025
In4 -0.00098 0.00089 0.00000

Ni3 moved by 0.01485 -0.00209 0.00002; energy -61341.957114
Si1 0.01426 -0.01118 -0.01734
Si2 0.01313 -0.01036 -0.01599
Si3 0.03829 0.00018 0.02172
Si4 0.04657 -0.00038 0.02405
Si5 -0.00333 0.00051 -0.00246
Si6 -0.00261 0.00013 -0.00127
Ni1 0.02022 0.00178 -0.01438
Ni2 0.02214 0.00106 -0.01107
Ni3 -0.13510 0.01456 0.01579
Ni4 -0.03055 0.00443 -0.00055
Ni5 0.00865 -0.00021 -0.00221
Ni6 0.00723 -0.00042 0.00190
In1 -0.00107 -0.00056 -0.00016
In2 0.00193 0.00055 -0.00050
In3 0.00087 -0.00091 0.00134
In4 -0.00065 0.00080 0.00111

Ni4 moved by 0.00000 0.01500 0.00000; energy -61341.957708
Si1 0.00124 0.04944 0.00082
Si2 -0.00120 0.04955 -0.00088
Si3 -0.00264 0.00739 -0.00018
Si4 0.00262 0.00678 0.00013
Si5 -0.00060 0.00173 -0.00055
Si6 0.00048 0.00133 0.00061
Ni1 -0.00180 -0.01320 -0.00109
Ni2 0.00189 -0.01385 0.00115
Ni3 0.00005 -0.03143 -0.00007
Ni4 0.00000 -0.05721 0.00005
Ni5 0.00063 -0.00009 -0.00200
Ni6 -0.00062 -0.00029 0.00203
In1 -0.00155 -0.00013 0.00021
In2 0.00152 0.00098 -0.00021
In3 0.00077 -0.00135 0.00015
In4 -0.00080 0.00036 -0.00016

Ni4 moved by -0.00051 0.00000 0.01499; energy -61341.956073
Si1 0.00777 -0.00008 0.02407
Si2 0.00579 0.00003 0.02418
Si3 -0.01335 0.00030 0.01101
Si4 -0.00700 -0.00031 0.01111
Si5 -0.00170 0.00021 0.00069
Si6 -0.00065 -0.00019 0.00189
Ni1 0.02100 0.00028 0.00538
Ni2 0.02369 -0.00037 0.00752
Ni3 0.00022 0.00007 0.18523
Ni4 -0.03328 0.00006 -0.27609
Ni5 -0.00042 0.00010 0.00051
Ni6 -0.00171 -0.00010 0.00467
In1 -0.00111 -0.00053 0.00016
In2 0.00195 0.00059 -0.00027
In3 0.00016 -0.00088 0.00012
In4 -0.00137 0.00083 -0.00018

Ni4 moved by 0.01485 -0.00209 0.00002; energy -61341.956996
Si1 0.01312 -0.00712 0.00803
Si2 0.01193 -0.00657 0.00856
Si3 0.01869 -0.00068 -0.00970
Si4 0.02623 -0.00130 -0.01078
Si5 0.00596 -0.00001 -0.00046
Si6 0.00712 -0.00040 0.00069
Ni1 0.04652 0.00226 0.02769
Ni2 0.04734 0.00149 0.02804
Ni3 -0.03054 0.00433 -0.01465
Ni4 -0.15195 0.00797 -0.03857
Ni5 0.00386 0.00011 -0.00041
Ni6 0.00262 -0.00011 0.00373
In1 -0.00054 -0.00060 0.00075
In2 0.00258 0.00052 0.00029
In3 -0.00067 -0.00080 -0.00145
In4 -0.00225 0.00091 -0.00177

Ni5 moved by 0.00000 0.01500 0.00000; energy -61341.957063
Si1 0.00051 0.00054 -0.00040
Si2 -0.00057 0.00167 0.00049
Si3 -0.00123 0.07155 -0.00155
Si4 0.00277 -0.00038 0.00010
Si5 -0.00049 0.00011 -0.00058
Si6 0.00060 -0.00189 0.00071
Ni1 -0.00163 0.00095 -0.00110
Ni2 0.00218 0.05136 0.00225
Ni3 -0.00002 0.00229 0.00003
Ni4 0.00000 -0.00019 0.00001
Ni5 -0.00096 -0.14241 -0.00225
Ni6 -0.00058 -0.00086 0.00207
In1 -0.00153 -0.00175 0.00027
In2 0.00150 -0.00054 -0.00027
In3 0.00077 -0.00054 0.00017
In4 -0.00133 0.02009 0.00005

Ni5 moved by 0.00000 -0.01500 0.00000; energy -61341.957068
Si1 0.00066 -0.00066 -0.00053
Si2 -0.00060 -0.00155 0.00059
Si3 -0.00138 -0.07094 -0.00159
Si4 0.00276 -0.00023 0.00022
Si5 -0.00044 0.00028 -0.00063
Si6 0.00047 0.00150 0.00079
Ni1 -0.00167 -0.00030 -0.00101
Ni2 0.00236 -0.05201 0.00249
Ni3 -0.00003 -0.00229 -0.00001
Ni4 0.00005 0.00019 0.00002
Ni5 -0.00088 0.14261 -0.00264
Ni6 -0.00077 0.00067 0.00210
In1 -0.00150 0.00063 0.00008
In2 0.00150 0.00166 -0.00012
In3 0.00074 -0.00116 0.00011
In4 -0.00126 -0.01838 0.00013

Ni5 moved by -0.00051 0.00000 0.01499; energy -61341.956995
Si1 0.00120 -0.00006 0.00023
Si2 0.00118 0.00007 -0.00180
Si3 -0.02446 0.00021 0.02517
Si4 0.00251 -0.00033 -0.00016
Si5 -0.00056 0.00019 -0.00046
Si6 -0.00903 -0.00014 0.08521
Ni1 -0.00196 0.00031 -0.00137
Ni2 0.02080 -0.00044 0.04241
Ni3 -0.00045 -0.00004 -0.00020
Ni4 0.00159 0.00001 0.00268
Ni5 0.01497 0.00030 -0.15202
Ni6 0.00019 -0.00012 0.00232
In1 0.00245 -0.00055 0.00223
In2 0.00134 0.00054 -0.00101
In3 0.00064 -0.00085 -0.00016
In4 -0.01042 0.00089 -0.00306

Ni5 moved by 0.00051 0.00000 -0.01499; energy -61341.956995
Si1 -0.00006 -0.00005 -0.00116
Si2 -0.00200 0.00004 0.00296
Si3 0.01982 0.00040 -0.02585
Si4 0.00302 -0.00028 0.00048
Si5 -0.00037 0.00021 -0.00072
Si6 0.00961 -0.00026 -0.08666
Ni1 -0.00132 0.00034 -0.00075
Ni2 -0.01652 -0.00021 -0.04016
Ni3 0.00042 0.00004 0.00018
Ni4 -0.00153 -0.00001 -0.00268
Ni5 -0.01524 -0.00010 0.15052
Ni6 -0.00152 -0.00008 0.00183
In1 -0.00566 -0.00057 -0.00184
In2 0.00169 0.00058 0.00065
In3 0.00090 -0.00086 0.00043
In4 0.00878 0.00082 0.00275

Ni5 moved by 0.01485 -0.00209 0.00002; energy -61341.957672
Si1 0.00167 -0.00010 -0.00116
Si2 0.00356 -0.00020 -0.00173
Si3 0.02337 -0.01011 -0.02502
Si4 0.00181 -0.00027 0.00044
Si5 -0.00214 0.00009 -0.00141
Si6 0.00161 0.00017 0.00468
Ni1 -0.00122 0.00024 -0.00118
Ni2 -0.00386 -0.00780 0.01605
Ni3 0.00793 -0.00027 0.00208
Ni4 0.00329 0.00003 -0.00101
Ni5 -0.05252 0.02040 0.01077
Ni6 -0.00125 0.00010 0.00291
In1 0.00462 -0.00043 0.00066
In2 -0.00355 0.00077 0.00235
In3 -0.00132 -0.00085 -0.00135
In4 0.01799 -0.00177 -0.00708

Ni5 moved by -0.01485 0.00209 -0.00002; energy -61341.957765
Si1 -0.00043 0.00001 0.00019
Si2 -0.00364 0.00032 0.00346
Si3 -0.02871 0.00982 0.02373
Si4 0.00370 -0.00034 -0.00013
Si5 0.00125 0.00031 0.00018
Si6 -0.00032 -0.00055 -0.00333
Ni1 -0.00199 0.00040 -0.00092
Ni2 0.00698 0.00685 -0.01388
Ni3 -0.00795 0.00027 -0.00206
Ni4 -0.00321 -0.00004 0.00088
Ni5 0.05347 -0.01932 -0.01505
Ni6 -0.00015 -0.00030 0.00125
In1 -0.00828 -0.00070 -0.00050
In2 0.00663 0.00035 -0.00267
In3 0.00286 -0.00086 0.00165
In4 -0.02021 0.00378 0.00720

In1 moved by 0.00000 0.01500 0.00000; energy -61341.957886
Si1 0.00049 0.00039 -0.00041
Si2 -0.00052 0.00063 0.00042
Si3 -0.00278 0.00063 -0.00014
Si4 0.00277 -0.00083 0.00014
Si5 -0.00048 0.00198 -0.00061
Si6 0.00040 -0.00112 0.00059
Ni1 -0.00165 0.00063 -0.00105
Ni2 0.00161 -0.00020 0.00108
Ni3 0.00003 0.00020 -0.00002
Ni4 0.00002 0.00043 0.00003
Ni5 0.00063 -0.00109 -0.00209
Ni6 -0.00060 -0.00120 0.00206
In1 -0.00161 -0.03054 -0.00010
In2 0.00140 0.01125 -0.00032
In3 0.00081 -0.00499 0.00014
In4 -0.00051 0.02384 0.00027

In1 moved by 0.00000 -0.01500 0.00000; energy -61341.957932
Si1 0.00068 -0.00050 -0.00049
Si2 -0.00067 -0.00052 0.00047
Si3 -0.00274 -0.00002 -0.00016
Si4 0.00277 0.00022 0.00017
Si5 -0.00048 -0.00159 -0.00056
Si6 0.00023 0.00073 0.00065
Ni1 -0.00162 0.00001 -0.00108
Ni2 0.00172 -0.00044 0.00104
Ni3 -0.00002 -0.00020 0.00003
Ni4 -0.00001 -0.00043 -0.00003
Ni5 0.00070 0.00129 -0.00211
Ni6 -0.00073 0.00100 0.00210
In1 -0.00138 0.02943 -0.00001
In2 0.00107 -0.01014 -0.00038
In3 0.00090 0.00328 0.00010
In4 -0.00043 -0.02213 0.00026

In1 moved by -0.00051 0.00000 0.01499; energy -61341.957678
Si1 0.00087 -0.00002 -0.00017
Si2 -0.00097 -0.00001 0.00094
Si3 -0.00233 0.00043 0.00007
Si4 0.00238 -0.00043 -0.00031
Si5 -0.00115 0.00035 0.00013
Si6 -0.01619 -0.00034 0.00542
Ni1 -0.00140 0.00034 -0.00040
Ni2 0.00068 -0.00032 0.00040
Ni3 -0.00035 -0.00001 0.00007
Ni4 0.00049 0.00000 -0.00005
Ni5 0.00109 0.00020 -0.00020
Ni6 0.00202 -0.00018 0.00135
In1 0.00479 -0.00059 -0.06545
In2 0.01332 0.00058 0.01041
In3 -0.00938 -0.00089 -0.00071
In4 0.00610 0.00090 0.04848

In1 moved by 0.00051 0.00000 -0.01499; energy -61341.957604
Si1 0.00030 -0.00009 -0.00071
Si2 -0.00021 0.00012 -0.00005
Si3 -0.00318 0.00019 -0.00037
Si4 0.00319 -0.00019 0.00063
Si5 0.00018 0.00006 -0.00130
Si6 0.01751 -0.00007 -0.00405
Ni1 -0.00190 0.00030 -0.00173
Ni2 0.00261 -0.00033 0.00177
Ni3 0.00035 0.00001 -0.00007
Ni4 -0.00050 0.00000 0.00005
Ni5 0.00034 0.00000 -0.00401
Ni6 -0.00337 -0.00002 0.00282
In1 -0.00874 -0.00052 0.06510
In2 -0.01065 0.00053 -0.01075
In3 0.01075 -0.00082 0.00086
In4 -0.00667 0.00081 -0.04817

In1 moved by 0.01485 -0.00209 0.00002; energy -61341.957482
Si1 -0.00002 -0.00011 -0.00111
Si2 -0.00002 -0.00002 0.00067
Si3 0.00214 0.00027 -0.00091
Si4 0.00436 -0.00023 0.00041
Si5 0.00181 -0.00005 -0.00003
Si6 0.03652 -0.00002 -0.01803
Ni1 -0.00440 0.00028 -0.00150
Ni2 0.00529 -0.00036 0.00142
Ni3 0.00043 0.00000 0.00029
Ni4 0.00104 -0.00007 0.00045
Ni5 0.00739 0.00025 0.00232
Ni6 -0.00574 0.00006 0.00175
In1 -0.09059 0.00350 0.00413
In2 0.01325 -0.00071 0.01189
In3 0.03183 -0.00039 -0.01271
In4 -0.00328 -0.00240 0.01096

In1 moved by -0.01485 0.00209 -0.00002; energy -61341.957461
Si1 0.00120 0.00001 0.00022
Si2 -0.00114 0.00013 0.00024
Si3 -0.00760 0.00034 0.00060
Si4 0.00120 -0.00038 -0.00010
Si5 -0.00293 0.00046 -0.00115
Si6 -0.03341 -0.00031 0.01815
Ni1 0.00112 0.00036 -0.00062
Ni2 -0.00197 -0.00030 0.00071
Ni3 -0.00044 0.00000 -0.00030
Ni4 -0.00099 0.00007 -0.00044
Ni5 -0.00550 -0.00006 -0.00616
Ni6 0.00445 -0.00025 0.00245
In1 0.08683 -0.00463 -0.00311
In2 -0.01044 0.00195 -0.01269
In3 -0.03186 -0.00137 0.01355
In4 0.00147 0.00398 -0.01137

In3 moved by 0.00000 0.01500 0.00000; energy -61341.957740
Si1 0.00057 0.00012 -0.00050
Si2 -0.00054 0.00022 0.00048
Si3 -0.00274 0.00014 -0.00020
Si4 0.00282 0.00273 0.00025
Si5 -0.00088 0.01368 -0.00090
Si6 0.00041 0.00010 0.00061
Ni1 -0.00150 -0.00478 -0.00103
Ni2 0.00163 -0.00029 0.00100
Ni3 -0.00003 0.00014 0.00004
Ni4 -0.00002 -0.00050 -0.00003
Ni5 0.00072 0.00041 -0.00207
Ni6 -0.00135 0.01914 0.00234
In1 -0.00170 -0.00469 0.00017
In2 0.00180 0.02354 0.00026
In3 0.00154 -0.05203 -0.00033
In4 -0.00072 0.00209 -0.00010

In3 moved by 0.00000 -0.01500 0.00000; energy -61341.957761
Si1 0.00058 -0.00023 -0.00043
Si2 -0.00062 -0.00011 0.00043
Si3 -0.00281 0.00047 -0.00013
Si4 0.00283 -0.00334 0.00013
Si5 -0.00068 -0.01328 -0.00076
Si6 0.00049 -0.00049 0.00058
Ni1 -0.00166 0.00543 -0.00104
Ni2 0.00166 -0.00035 0.00114
Ni3 0.00004 -0.00014 -0.00004
Ni4 0.00001 0.00050 0.00002
Ni5 0.00062 -0.00021 -0.00209
Ni6 -0.00117 -0.01934 0.00229
In1 -0.00151 0.00358 0.00025
In2 0.00175 -0.02242 0.00017
In3 0.00124 0.05032 -0.00035
In4 -0.00078 -0.00038 -0.00018

In3 moved by -0.00051 0.00000 0.01499; energy -61341.957667
Si1 0.00018 -0.00001 -0.00127
Si2 -0.00141 0.00004 0.00032
Si3 -0.00225 0.00036 0.00011
Si4 0.00144 -0.00036 0.00598
Si5 0.01110 0.00016 0.01173
Si6 0.00087 -0.00024 0.00077
Ni1 0.00603 0.00031 0.00138
Ni2 0.00229 -0.00033 0.00091
Ni3 0.00124 0.00003 0.00018
Ni4 -0.00156 0.00000 -0.00007
Ni5 -0.00074 0.00013 -0.00242
Ni6 -0.00858 -0.00014 -0.00086
In1 -0.01576 -0.00053 -0.00065
In2 0.01317 0.00056 0.04855
In3 -0.00652 -0.00085 -0.06484
In4 0.00049 0.00089 0.00018

In3 moved by 0.00051 0.00000 -0.01499; energy -61341.957632
Si1 0.00098 -0.00010 0.00038
Si2 0.00023 0.00007 0.00056
Si3 -0.00330 0.00025 -0.00044
Si4 0.00403 -0.00025 -0.00570
Si5 -0.01236 0.00024 -0.01303
Si6 0.00003 -0.00016 0.00041
Ni1 -0.00930 0.00034 -0.00339
Ni2 0.00100 -0.00031 0.00122
Ni3 -0.00124 -0.00003 -0.00017
Ni4 0.00158 0.00001 0.00006
Ni5 0.00213 0.00007 -0.00174
Ni6 0.00714 -0.00006 0.00484
In1 0.01291 -0.00058 0.00122
In2 -0.00939 0.00056 -0.04843
In3 0.00759 -0.00086 0.06468
In4 -0.00203 0.00082 -0.00047

In3 moved by 0.01485 -0.00209 0.00002; energy -61341.957414
Si1 0.00313 -0.00011 0.00078
Si2 0.00078 0.00008 0.00022
Si3 -0.00207 0.00032 -0.00004
Si4 0.01148 -0.00072 -0.00188
Si5 0.00816 -0.00165 0.01009
Si6 0.00011 -0.00024 0.00189
Ni1 0.03025 0.00097 0.00807
Ni2 0.00092 -0.00033 0.00208
Ni3 0.00010 0.00000 -0.00022
Ni4 -0.00146 0.00006 -0.00065
Ni5 -0.00141 0.00007 -0.00228
Ni6 0.01806 -0.00267 -0.00656
In1 0.03113 0.00000 -0.00904
In2 -0.00101 -0.00276 0.00613
In3 -0.10008 0.00626 -0.00978
In4 0.00190 0.00071 0.00122

In3 moved by -0.01485 0.00209 -0.00002; energy -61341.957325
Si1 -0.00205 0.00000 -0.00171
Si2 -0.00199 0.00003 0.00070
Si3 -0.00347 0.00029 -0.00031
Si4 -0.00615 0.00012 0.00229
Si5 -0.00925 0.00222 -0.01165
Si6 0.00075 -0.00016 -0.00069
Ni1 -0.03609 -0.00038 -0.01096
Ni2 0.00246 -0.00032 0.00005
Ni3 -0.00013 0.00000 0.00023
Ni4 0.00147 -0.00005 0.00064
Ni5 0.00277 0.00013 -0.00189
Ni6 -0.02016 0.00278 0.01118
In1 -0.03257 -0.00107 0.00875
In2 0.00374 0.00374 -0.00650
In3 0.10400 -0.00831 0.01131
In4 -0.00332 0.00099 -0.00145
```

The force constants are Φ(iα, jβ) = −ΔF(jβ)/Δu(iα), with the forces at rest taken off. In the first cell the force on Si1 changes by -0.19919 eV/Å along its shift, so its spring that way is 0.19919/0.015 = 13.280 eV/Å² from this one sense. The two senses are averaged, and symmetry supplies the other atoms.

An exact Φ is symmetric, and each row sums to zero over the atoms, since moving the whole crystal costs nothing. The raw one is asymmetric by 0.00018 eV/Å² in root mean square and 0.0016 at most, and its sums miss zero by up to 4.3e-05. Both faults were taken out. That repair, weighted by the masses and applied to a mode's eigenvector, measures the mode's noise, which is taken as no less than the root-mean-square asymmetry divided by the mode's mean mass, weighted by the squared displacements. For the lowest mode its size is 3.44e-06 eV/Å²/amu, which is worth 521.47 × √3.44e-06 = 1.0 cm⁻¹. A mode whose frequency is under its own noise can't be told from zero.

Each site's own block of Φ gives the springs that hold it when all other atoms stand still, and the frequencies at which it would rattle alone:

| Site | Atoms | Principal springs (eV/Å²) | Lone frequencies (cm⁻¹) |
| --- | --- | --- | --- |
| Si1 | 2 | 4.23 7.78 13.28 | 202 274 359 |
| Si3 | 2 | 8.02 9.80 11.31 | 279 308 331 |
| Si5 | 2 | 6.90 8.72 11.13 | 259 291 328 |
| Ni1 | 2 | 8.86 9.09 11.76 | 203 205 233 |
| Ni3 | 1 | 7.05 8.98 18.86 | 181 204 296 |
| Ni4 | 1 | 3.81 9.49 19.23 | 133 210 299 |
| Ni5 | 2 | 3.45 9.50 10.18 | 126 210 217 |
| In1 | 2 | 2.00 4.31 6.01 | 69 101 119 |
| In3 | 2 | 3.41 4.16 7.05 | 90 99 129 |

### The modes

Dividing Φ by the square roots of the two masses gives the dynamical matrix, whose eigenvalues are the squared frequencies. Three are the crystal's rigid translations, which leaves 45 optical modes. The matrix was first split by the point group's representations, so that each mode has a label however close two frequencies lie. By symmetry the optical modes are 21Ag, allowed in Raman spectra alone; 24Au, allowed in infrared spectra alone.

For the highest mode the eigenvalue is 0.5538 eV/Å²/amu, and 521.47 × √0.5538 = 388.1 cm⁻¹. The number of atoms that take part is the inverse of the sum of the squares of their shares of the kinetic energy.

| Mode | cm⁻¹ | THz | Symmetry | Allowed in | Atoms taking part | Kinetic energy and motion |
| --- | --- | --- | --- | --- | --- | --- |
| 1 | 41.2 | 1.24 | Ag | Raman | 6.2 | In 78%, Ni 15% |
| 2 | 47.3 | 1.42 | Ag | Raman | 4.5 | In 91% |
| 3 | 49.9 | 1.50 | Au | infrared | 10.2 | In 54%, Ni 33% |
| 4 | 51.0 | 1.53 | Au | infrared | 5.1 | In 62%, Ni 27% |
| 5 | 73.2 | 2.19 | Ag | Raman | 9.5 | Ni 49%, In 38% |
| 6 | 78.9 | 2.36 | Ag | Raman | 7.3 | Ni 42%, In 41%, Si 17% |
| 7 | 83.8 | 2.51 | Au | infrared | 5.9 | Ni 54%, In 36% |
| 8 | 93.3 | 2.80 | Ag | Raman | 7.9 | In 64%, Ni 28% |
| 9 | 99.2 | 2.97 | Ag | Raman | 5.6 | Ni 56%, In 37% |
| 10 | 100.0 | 3.00 | Au | infrared | 7.4 | Ni 63%, In 22%, Si 16% |
| 11 | 106.4 | 3.19 | Au | infrared | 6.2 | In 50%, Ni 45% |
| 12 | 113.6 | 3.41 | Ag | Raman | 5.3 | In 80%, Ni 16% |
| 13 | 114.2 | 3.42 | Au | infrared | 7.7 | In 66%, Ni 25% |
| 14 | 119.5 | 3.58 | Au | infrared | 2.4 | Ni 89% |
| 15 | 120.0 | 3.60 | Au | infrared | 10.5 | Ni 56%, In 29% |
| 16 | 134.6 | 4.04 | Ag | Raman | 8.3 | In 58%, Ni 33% |
| 17 | 135.8 | 4.07 | Au | infrared | 9.2 | Ni 49%, In 44% |
| 18 | 142.3 | 4.27 | Au | infrared | 4.2 | In 71%, Ni 21% |
| 19 | 149.9 | 4.49 | Ag | Raman | 5.5 | In 81%, Ni 16% |
| 20 | 154.2 | 4.62 | Au | infrared | 5.4 | Ni 67%, Si 19% |
| 21 | 187.4 | 5.62 | Ag | Raman | 7.8 | Ni 49%, Si 28%, In 23% |
| 22 | 197.1 | 5.91 | Ag | Raman | 6.3 | Ni 75%, Si 24% |
| 23 | 199.9 | 5.99 | Au | infrared | 6.3 | Ni 76%, Si 23% |
| 24 | 215.2 | 6.45 | Au | infrared | 7.2 | Ni 83%, Si 17% |
| 25 | 215.7 | 6.47 | Ag | Raman | 4.7 | Si 63%, Ni 37%; stretches Ni–Si |
| 26 | 231.8 | 6.95 | Au | infrared | 5.9 | Si 54%, Ni 45%; stretches Ni–Si |
| 27 | 238.4 | 7.15 | Ag | Raman | 4.5 | Ni 79%, Si 20% |
| 28 | 249.5 | 7.48 | Ag | Raman | 4.0 | Si 86% |
| 29 | 251.9 | 7.55 | Au | infrared | 9.1 | Si 58%, Ni 40% |
| 30 | 260.0 | 7.80 | Au | infrared | 7.7 | Si 59%, Ni 40% |
| 31 | 277.2 | 8.31 | Ag | Raman | 6.6 | Si 72%, Ni 28%; stretches Ni–Si |
| 32 | 278.6 | 8.35 | Au | infrared | 6.7 | Si 72%, Ni 28%; stretches Ni–Si |
| 33 | 287.2 | 8.61 | Au | infrared | 8.1 | Si 58%, Ni 41% |
| 34 | 288.3 | 8.64 | Ag | Raman | 3.8 | Si 95%; stretches Ni–Si |
| 35 | 331.0 | 9.92 | Au | infrared | 5.3 | Si 69%, Ni 31%; stretches Ni–Si |
| 36 | 331.9 | 9.95 | Ag | Raman | 4.3 | Si 97%; stretches Ni–Si |
| 37 | 349.6 | 10.48 | Au | infrared | 6.3 | Si 79%, Ni 21%; stretches Ni–Si |
| 38 | 349.9 | 10.49 | Ag | Raman | 6.6 | Si 82%, Ni 18%; stretches Ni–Si |
| 39 | 363.0 | 10.88 | Au | infrared | 5.0 | Si 74%, Ni 26%; stretches Ni–Si |
| 40 | 364.2 | 10.92 | Ag | Raman | 6.3 | Si 79%, Ni 21%; stretches Ni–Si |
| 41 | 368.0 | 11.03 | Au | infrared | 4.8 | Si 78%, Ni 22%; stretches Ni–Si |
| 42 | 369.5 | 11.08 | Ag | Raman | 4.8 | Si 88%; stretches Ni–Si |
| 43 | 380.7 | 11.41 | Ag | Raman | 2.4 | Si 95%; stretches Ni–Si |
| 44 | 386.6 | 11.59 | Au | infrared | 2.7 | Ni 88% |
| 45 | 388.1 | 11.63 | Au | infrared | 3.4 | Si 75%, Ni 25%; stretches Ni–Si |

The eigenvectors of the lowest and highest modes follow, weighted by mass and of unit length, with one partner of any degenerate set:

| Atom | 41 cm⁻¹ (Ag) | 47 cm⁻¹ (Ag) | 50 cm⁻¹ (Au) | 387 cm⁻¹ (Au) | 388 cm⁻¹ (Au) |
| --- | --- | --- | --- | --- | --- |
| Si1 | 0.000 0.026 0.000 | 0.004 0.000 -0.009 | 0.012 0.007 0.182 | 0.075 -0.028 -0.015 | -0.003 -0.607 0.001 |
| Si2 | 0.000 -0.026 0.000 | -0.004 0.000 0.009 | 0.012 0.007 0.182 | 0.075 -0.028 -0.015 | -0.003 -0.607 0.001 |
| Si3 | 0.000 -0.129 -0.001 | -0.009 0.001 0.074 | 0.009 0.005 0.134 | -0.171 0.002 -0.072 | 0.008 0.058 0.004 |
| Si4 | 0.000 0.129 0.001 | 0.009 -0.001 -0.074 | 0.009 0.005 0.134 | -0.171 0.002 -0.072 | 0.008 0.058 0.004 |
| Si5 | 0.000 0.130 0.001 | -0.019 0.000 -0.091 | -0.009 0.005 0.125 | -0.020 -0.002 0.138 | 0.002 -0.067 -0.009 |
| Si6 | 0.000 -0.130 -0.001 | 0.019 0.000 0.091 | -0.009 0.005 0.125 | -0.020 -0.002 0.138 | 0.002 -0.067 -0.009 |
| Ni1 | 0.000 0.179 0.001 | 0.002 0.000 -0.107 | -0.007 0.008 0.218 | 0.089 0.006 0.029 | -0.006 0.146 -0.001 |
| Ni2 | 0.000 -0.179 -0.001 | -0.002 0.000 0.107 | -0.007 0.008 0.218 | 0.089 0.006 0.029 | -0.006 0.146 -0.001 |
| Ni3 | 0.000 0.000 0.000 | 0.000 0.000 0.000 | -0.002 0.011 0.254 | 0.019 0.018 0.662 | 0.000 0.381 -0.030 |
| Ni4 | 0.000 0.000 0.000 | 0.000 0.000 0.000 | 0.005 0.012 0.252 | -0.051 0.011 -0.641 | 0.003 0.237 0.029 |
| Ni5 | 0.002 -0.210 -0.001 | -0.034 0.001 0.127 | 0.081 0.007 0.211 | 0.004 -0.001 -0.065 | 0.000 -0.037 0.004 |
| Ni6 | -0.002 0.210 0.001 | 0.034 -0.001 -0.127 | 0.081 0.007 0.211 | 0.004 -0.001 -0.065 | 0.000 -0.037 0.004 |
| In1 | 0.002 -0.409 0.000 | 0.097 -0.001 0.411 | -0.122 -0.022 -0.386 | 0.011 0.000 -0.002 | -0.001 0.001 0.000 |
| In2 | -0.002 0.409 0.000 | -0.097 0.001 -0.411 | -0.122 -0.022 -0.386 | 0.011 0.000 -0.002 | -0.001 0.001 0.000 |
| In3 | 0.000 0.472 -0.001 | 0.034 -0.001 -0.527 | 0.062 -0.004 -0.319 | -0.008 0.000 -0.005 | 0.001 0.004 0.000 |
| In4 | 0.000 -0.472 0.001 | -0.034 0.001 0.527 | 0.062 -0.004 -0.319 | -0.008 0.000 -0.005 | 0.001 0.004 0.000 |

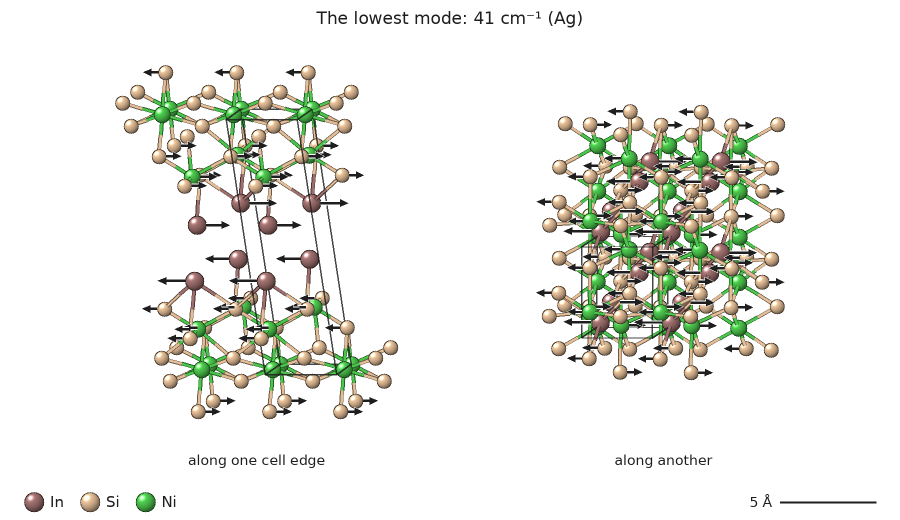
The lowest mode of polymorph S5 of In2Ni3Si3, at 41 cm⁻¹ (Ag). Its kinetic energy and motion: In 78%, Ni 15%. The arrows give the atoms' displacements, much enlarged and seen along two edges of the cell. Those under 15% of the largest are left out.

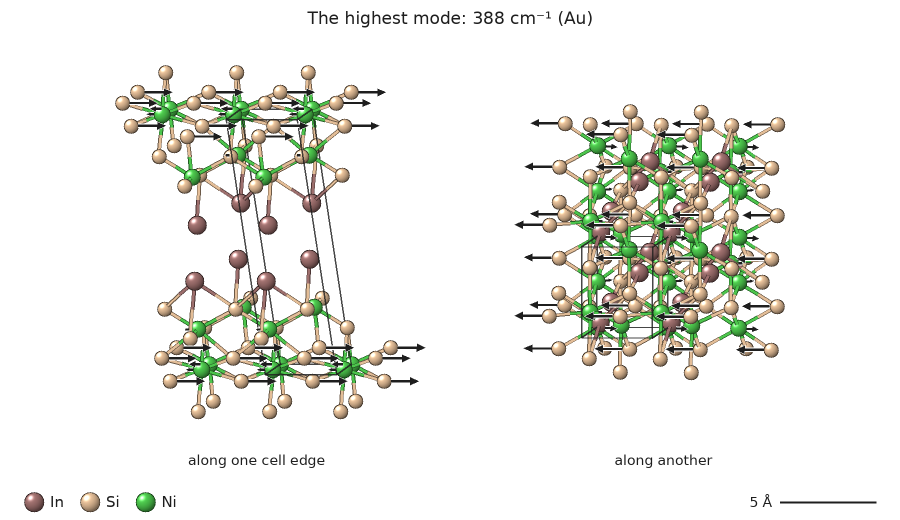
The highest mode of polymorph S5 of In2Ni3Si3, at 388 cm⁻¹ (Au). Its kinetic energy and motion: Si 75%, Ni 25%; stretches Ni–Si. The arrows give the atoms' displacements, much enlarged and seen along two edges of the cell. Those under 15% of the largest are left out.

### Convergence and error bars

To test the settings, a mode was frozen in, by 0.03 Å for the atom that moves most, in both senses. The table has its normal coordinate Q in Å √amu, and the returned forces projected on it, in eV/(Å √amu). The frequency is 521.47 times the root of (F₋ − F₊)/2Q.

| Mode | k-mesh | Cutoff (eV) | Q | F₊ | F₋ | cm⁻¹ |
| --- | --- | --- | --- | --- | --- | --- |
| 41 cm⁻¹ (Ag) | 10×8×3 | 500 | 0.68150 | -0.004236 | 0.004301 | 41.27 |
| 41 cm⁻¹ (Ag) | 14×11×4 | 500 | 0.68150 | -0.004069 | 0.004705 | 41.84 |
| 41 cm⁻¹ (Ag) | 10×8×3 | 650 | 0.68150 | -0.004236 | 0.004301 | 41.27 |
| 388 cm⁻¹ (Au) | 10×8×3 | 500 | 0.26213 | -0.145510 | 0.145510 | 388.53 |
| 388 cm⁻¹ (Au) | 14×11×4 | 500 | 0.26213 | -0.145636 | 0.145636 | 388.70 |
| 388 cm⁻¹ (Au) | 10×8×3 | 650 | 0.26213 | -0.145497 | 0.145497 | 388.51 |

So the mode at 41 cm⁻¹ (Ag) moves by 0.57 for the finer mesh, 0.00 for the higher cutoff, 0.05 for freezing the mode in place of single atoms and 0.01 for the noise in the force constants, which add in quadrature to ±0.6 cm⁻¹.

So the mode at 388 cm⁻¹ (Au) moves by 0.17 for the finer mesh, 0.02 for the higher cutoff, 0.45 for freezing the mode in place of single atoms and 0.01 for the noise in the force constants, which add in quadrature to ±0.5 cm⁻¹.

The error bars are numerical, and rounded up. They leave out the functional's own error, which is usually the larger, and all effects of temperature.

### Against the learned potential

The search for structures calculated the same modes in its learned interatomic potential, which is neither PET-MAD nor PET-OMat, and returned the frequencies in the last column.

| Place | DFT (cm⁻¹) | Potential (cm⁻¹) |
| --- | --- | --- |
| 1 | 41 | 44 |
| 2 | 47 | 49 |
| 3 | 50 | 50 |
| 4 | 51 | 51 |
| 5 | 73 | 72 |
| 6 | 79 | 77 |
| 7 | 84 | 83 |
| 8 | 93 | 92 |
| 9 | 99 | 96 |
| 10 | 100 | 99 |
| 11 | 106 | 109 |
| 12 | 114 | 113 |
| 13 | 114 | 113 |
| 14 | 119 | 122 |
| 15 | 120 | 129 |
| 16 | 135 | 132 |
| 17 | 136 | 138 |
| 18 | 142 | 140 |
| 19 | 150 | 153 |
| 20 | 154 | 153 |
| 21 | 187 | 187 |
| 22 | 197 | 191 |
| 23 | 200 | 195 |
| 24 | 215 | 210 |
| 25 | 216 | 218 |
| 26 | 232 | 231 |
| 27 | 238 | 237 |
| 28 | 249 | 249 |
| 29 | 252 | 249 |
| 30 | 260 | 259 |
| 31 | 277 | 268 |
| 32 | 279 | 270 |
| 33 | 287 | 284 |
| 34 | 288 | 290 |
| 35 | 331 | 326 |
| 36 | 332 | 327 |
| 37 | 350 | 342 |
| 38 | 350 | 342 |
| 39 | 363 | 358 |
| 40 | 364 | 358 |
| 41 | 368 | 364 |
| 42 | 370 | 365 |
| 43 | 381 | 384 |
| 44 | 387 | 386 |
| 45 | 388 | 395 |

Paired in order of frequency, the learned potential's 45 optical modes differ from DFT's by 4 cm⁻¹ in root mean square, and by 9 at most. Above 100 cm⁻¹ the potential is 0.7% lower at the median. Its lowest is 44 cm⁻¹ and its highest 395. Each method is on its own relaxed cell.

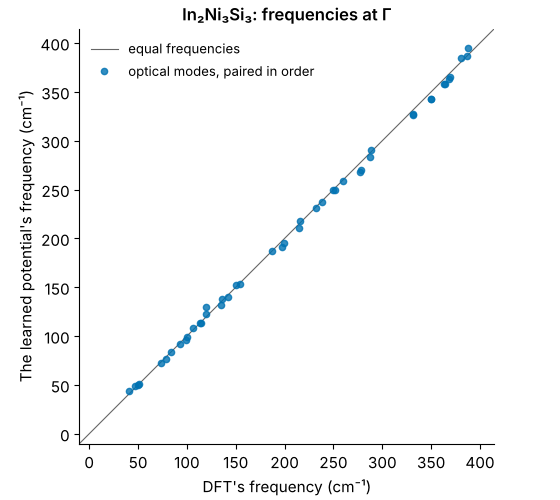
The optical frequencies at Γ of polymorph S5 of In2Ni3Si3, in the learned potential against DFT, paired in order of frequency and not by symmetry. An imaginary frequency is drawn as negative.


```
Our DFT code, r²SCAN+rVV10, a relaxation of the cell and the atoms: 16 atoms (P-1 at rest), 10×8×3 k-points, 500 eV, 7 s on one NVIDIA H100 GPU
Our DFT code, r²SCAN+rVV10, the forces and stress at rest: 16 atoms (P-1 at rest), 10×8×3 k-points, 500 eV, 4 s on one NVIDIA H100 GPU
Our DFT code, r²SCAN+rVV10, the forces of a displaced cell: 16 atoms (P-1 at rest), 10×8×3 k-points, 500 eV, 4 s (median of 48 runs) on one NVIDIA H100 GPU
Our DFT code, r²SCAN+rVV10, the forces of a frozen mode: 16 atoms (P-1 at rest), 10×8×3 k-points, 500 eV, 4 s (median of 4 runs) on one NVIDIA H100 GPU
Our DFT code, r²SCAN+rVV10, the forces of a frozen mode: 16 atoms (P-1 at rest), 14×11×4 k-points, 500 eV, 5 s (median of 4 runs) on one NVIDIA H100 GPU
Our DFT code, r²SCAN+rVV10, the forces of a frozen mode: 16 atoms (P-1 at rest), 10×8×3 k-points, 650 eV, 4 s (median of 4 runs) on one NVIDIA H100 GPU
```

### Limits

Only Γ was calculated, so these modes say nothing of distortions that enlarge the cell. They are harmonic, at 0 K.

## The vibrations under pressure: polymorph S5 of In2Ni3Si3

The modes are from r²SCAN+rVV10, in our DFT code. The log of the vibrations tells of the occupations.

Pressure shortens bonds and usually raises their frequencies, and a mode that falls instead may point to a coming distortion. The elastic constants and the atoms' shifts under strain, from strained cells, gave the cell and the atoms for a small pressure of each sign. Each of those cells then had its force constants calculated as the relaxed one had, by displacements of 0.015 Å in r²SCAN+rVV10, in our DFT code.

The relaxed cell was strained in each of the six ways, in both senses, with the atoms held at their fractional places. The stress in GPa, positive in tension, and the forces in eV/Å are from r²SCAN+rVV10 on a mesh of 11×8×3 k-points. Shears are engineering strains, and tensors are listed as xx, yy, zz, yz, xz and xy. Our DFT code returned:

```
strain xx +1%
stress 1.7328 0.8284 0.8207 0.0202 0.1052 0.0239
Si1 0.01341 0.00122 -0.01213
Si2 -0.01341 -0.00122 0.01213
Si3 0.07133 0.00185 0.02264
Si4 -0.07133 -0.00185 -0.02264
Si5 -0.02617 0.00203 0.01081
Si6 0.02617 -0.00203 -0.01081
Ni1 -0.08817 0.00032 -0.00707
Ni2 0.08817 -0.00032 0.00707
Ni3 0.00000 0.00000 0.00000
Ni4 0.00000 0.00000 0.00000
Ni5 0.04878 0.00085 -0.00160
Ni6 -0.04878 -0.00085 0.00160
In1 0.04683 0.00164 -0.01724
In2 -0.04683 -0.00164 0.01724
In3 -0.06496 -0.00016 -0.02144
In4 0.06496 0.00016 0.02144

strain xx -1%
stress -1.9010 -0.8272 -0.9937 0.0241 0.0919 0.0231
Si1 -0.02301 0.00265 0.01000
Si2 0.02301 -0.00265 -0.01000
Si3 -0.07532 0.00260 -0.02750
Si4 0.07532 -0.00260 0.02750
Si5 -0.00301 0.00317 -0.00871
Si6 0.00301 -0.00317 0.00871
Ni1 0.07622 0.00074 -0.00991
Ni2 -0.07622 -0.00074 0.00991
Ni3 0.00000 0.00000 0.00000
Ni4 0.00000 0.00000 0.00000
Ni5 -0.05808 0.00147 -0.00372
Ni6 0.05808 -0.00147 0.00372
In1 -0.02560 0.00223 0.03940
In2 0.02560 -0.00223 -0.03940
In3 0.05079 -0.00127 0.03610
In4 -0.05079 0.00127 -0.03610

strain yy +1%
stress 0.8131 2.3478 0.9536 0.0180 0.1024 0.0193
Si1 -0.02138 0.00163 0.02687
Si2 0.02138 -0.00163 -0.02687
Si3 -0.05443 0.00223 0.02724
Si4 0.05443 -0.00223 -0.02724
Si5 -0.07025 0.00284 0.05281
Si6 0.07025 -0.00284 -0.05281
Ni1 0.02293 0.00096 -0.00325
Ni2 -0.02293 -0.00096 0.00325
Ni3 0.00000 0.00000 0.00000
Ni4 0.00000 0.00000 0.00000
Ni5 0.04588 0.00137 0.02627
Ni6 -0.04588 -0.00137 -0.02627
In1 0.00568 0.00152 0.02604
In2 -0.00568 -0.00152 -0.02604
In3 -0.04458 -0.00117 0.02599
In4 0.04458 0.00117 -0.02599

strain yy -1%
stress -0.8442 -2.4785 -1.1428 0.0268 0.0830 0.0287
Si1 0.01838 0.00195 -0.03020
Si2 -0.01838 -0.00195 0.03020
Si3 0.06971 0.00190 -0.03321
Si4 -0.06971 -0.00190 0.03321
Si5 0.05143 0.00213 -0.05563
Si6 -0.05143 -0.00213 0.05563
Ni1 -0.03759 -0.00016 -0.01304
Ni2 0.03759 0.00016 0.01304
Ni3 0.00000 0.00000 0.00000
Ni4 0.00000 0.00000 0.00000
Ni5 -0.06198 0.00069 -0.03079
Ni6 0.06198 -0.00069 0.03079
In1 0.02190 0.00178 -0.00315
In2 -0.02190 -0.00178 0.00315
In3 0.02833 -0.00036 -0.01464
In4 -0.02833 0.00036 0.01464

strain zz +1%
stress 0.9220 1.0688 2.2749 0.0269 -0.0142 0.0243
Si1 0.00523 0.00220 -0.00279
Si2 -0.00523 -0.00220 0.00279
Si3 0.00390 0.00194 -0.02875
Si4 -0.00390 -0.00194 0.02875
Si5 -0.03402 0.00268 -0.04872
Si6 0.03402 -0.00268 0.04872
Ni1 -0.00088 -0.00003 -0.05643
Ni2 0.00088 0.00003 0.05643
Ni3 0.00000 0.00000 0.00000
Ni4 0.00000 0.00000 0.00000
Ni5 0.02802 0.00087 -0.06588
Ni6 -0.02802 -0.00087 0.06588
In1 0.02843 0.00181 0.03322
In2 -0.02843 -0.00181 -0.03322
In3 -0.00946 -0.00080 0.02914
In4 0.00946 0.00080 -0.02914

strain zz -1%
stress -0.8939 -1.0274 -2.7245 0.0195 0.2191 0.0219
Si1 -0.00455 0.00150 -0.00039
Si2 0.00455 -0.00150 0.00039
Si3 0.00834 0.00195 0.02922
Si4 -0.00834 -0.00195 -0.02922
Si5 0.00753 0.00239 0.05684
Si6 -0.00753 -0.00239 -0.05684
Ni1 -0.00968 0.00075 0.04313
Ni2 0.00968 -0.00075 -0.04313
Ni3 0.00000 0.00000 0.00000
Ni4 0.00000 0.00000 0.00000
Ni5 -0.04015 0.00107 0.06708
Ni6 0.04015 -0.00107 -0.06708
In1 0.00144 0.00141 -0.01124
In2 -0.00144 -0.00141 0.01124
In3 -0.01548 -0.00093 -0.01653
In4 0.01548 0.00093 0.01653

strain yz +2%
stress -0.0025 -0.0878 -0.0911 1.6854 0.0874 -0.1237
Si1 0.00235 0.01776 -0.00180
Si2 -0.00235 -0.01776 0.00180
Si3 0.00796 0.03168 -0.00122
Si4 -0.00796 -0.03168 0.00122
Si5 -0.00926 0.05898 0.00123
Si6 0.00926 -0.05898 -0.00123
Ni1 -0.01121 0.05842 -0.00889
Ni2 0.01121 -0.05842 0.00889
Ni3 0.00000 0.00000 0.00000
Ni4 0.00000 0.00000 0.00000
Ni5 -0.01249 0.06234 -0.00341
Ni6 0.01249 -0.06234 0.00341
In1 0.01253 0.02773 0.00772
In2 -0.01253 -0.02773 -0.00772
In3 -0.01069 0.05646 0.00323
In4 0.01069 -0.05646 -0.00323

strain yz -2%
stress 0.0053 -0.0715 -0.1067 -1.6420 0.0780 0.1710
Si1 0.00268 -0.01433 -0.00196
Si2 -0.00268 0.01433 0.00196
Si3 0.00780 -0.02817 -0.00164
Si4 -0.00780 0.02817 0.00164
Si5 -0.00939 -0.05400 0.00040
Si6 0.00939 0.05400 -0.00040
Ni1 -0.01062 -0.05777 -0.00687
Ni2 0.01062 0.05777 0.00687
Ni3 0.00000 0.00000 0.00000
Ni4 0.00000 0.00000 0.00000
Ni5 -0.01134 -0.06069 -0.00206
Ni6 0.01134 0.06069 0.00206
In1 0.01426 -0.02473 0.00941
In2 -0.01426 0.02473 -0.00941
In3 -0.00997 -0.05819 0.00380
In4 0.00997 0.05819 -0.00380

strain xz +2%
stress -0.0736 0.0206 -0.2969 0.0290 1.2504 0.0256
Si1 -0.02452 0.00244 -0.05994
Si2 0.02452 -0.00244 0.05994
Si3 0.03910 0.00242 -0.00022
Si4 -0.03910 -0.00242 0.00022
Si5 -0.01635 0.00230 -0.05660
Si6 0.01635 -0.00230 0.05660
Ni1 -0.04206 0.00023 0.02050
Ni2 0.04206 -0.00023 -0.02050
Ni3 0.00000 0.00000 0.00000
Ni4 0.00000 0.00000 0.00000
Ni5 -0.04051 0.00051 0.06630
Ni6 0.04051 -0.00051 -0.06630
In1 -0.00523 0.00157 0.06350
In2 0.00523 -0.00157 -0.06350
In3 -0.04117 -0.00077 0.01175
In4 0.04117 0.00077 -0.01175

strain xz -2%
stress -0.1025 -0.0195 0.1723 0.0183 -1.0709 0.0232
Si1 0.02157 0.00161 0.05665
Si2 -0.02157 -0.00161 -0.05665
Si3 -0.04567 0.00110 -0.00312
Si4 0.04567 -0.00110 0.00312
Si5 -0.00780 0.00188 0.05608
Si6 0.00780 -0.00188 -0.05608
Ni1 0.03558 0.00040 -0.03557
Ni2 -0.03558 -0.00040 0.03557
Ni3 0.00000 0.00000 0.00000
Ni4 0.00000 0.00000 0.00000
Ni5 0.02672 0.00106 -0.07253
Ni6 -0.02672 -0.00106 0.07253
In1 0.02878 0.00163 -0.04315
In2 -0.02878 -0.00163 0.04315
In3 0.02226 -0.00133 0.00060
In4 -0.02226 0.00133 -0.00060

strain xy +2%
stress -0.0900 -0.0861 -0.0254 -0.1171 0.1041 1.1427
Si1 -0.00580 -0.07718 -0.00222
Si2 0.00580 0.07718 0.00222
Si3 0.00507 -0.11184 -0.00213
Si4 -0.00507 0.11184 0.00213
Si5 -0.01324 -0.12987 0.00004
Si6 0.01324 0.12987 -0.00004
Ni1 -0.00981 0.11889 -0.00726
Ni2 0.00981 -0.11889 0.00726
Ni3 0.00000 0.00000 0.00000
Ni4 0.00000 0.00000 0.00000
Ni5 0.00014 0.12940 -0.00359
Ni6 -0.00014 -0.12940 0.00359
In1 0.01382 0.00918 0.00686
In2 -0.01382 -0.00918 -0.00686
In3 -0.00777 -0.05300 0.00024
In4 0.00777 0.05300 -0.00024

strain xy -2%
stress -0.0915 -0.0674 -0.0303 0.1630 0.1001 -1.0973
Si1 -0.00448 0.08081 -0.00310
Si2 0.00448 -0.08081 0.00310
Si3 0.00456 0.11572 -0.00285
Si4 -0.00456 -0.11572 0.00285
Si5 -0.01269 0.13450 0.00054
Si6 0.01269 -0.13450 -0.00054
Ni1 -0.00854 -0.11832 -0.00511
Ni2 0.00854 0.11832 0.00511
Ni3 0.00000 0.00000 0.00000
Ni4 0.00000 0.00000 0.00000
Ni5 0.00074 -0.12750 -0.00171
Ni6 -0.00074 0.12750 0.00171
In1 0.01318 -0.00570 0.00559
In2 -0.01318 0.00570 -0.00559
In3 -0.00870 0.05150 -0.00121
In4 0.00870 -0.05150 0.00121
```

### The squeezed cell

Its vectors, as rows in Å, are:

```
 0.0002   3.7649   0.0002
-0.1632   0.0003   4.7413
13.2688  -1.8818   0.0108
```

It returned this stress in GPa, positive in tension:

```
-1.2379  -0.0040   0.0005
-0.0040  -1.1560  -0.0057
 0.0005  -0.0057  -1.1367
```

So its pressure is +1.1776 GPa from the relaxed cell's -0.0007, at a volume -1.20% from it. The largest force left on an atom is 8.4 meV/Å. Its displaced cells returned these forces in eV/Å, with the shifts in Å:

```
at rest
Si1 0.00022 0.00017 -0.00191
Si2 -0.00022 -0.00017 0.00191
Si3 -0.00212 0.00038 -0.00036
Si4 0.00212 -0.00038 0.00036
Si5 -0.00844 -0.00004 -0.00036
Si6 0.00844 0.00004 0.00036
Ni1 -0.00588 0.00028 0.00034
Ni2 0.00588 -0.00028 -0.00034
Ni3 0.00000 0.00000 0.00000
Ni4 0.00000 0.00000 0.00000
Ni5 0.00514 -0.00003 -0.00226
Ni6 -0.00514 0.00003 0.00226
In1 -0.00072 -0.00073 -0.00539
In2 0.00072 0.00073 0.00539
In3 -0.00736 -0.00077 -0.00160
In4 0.00736 0.00077 0.00160

Si1 moved by 0.00000 0.01500 0.00000
Si1 0.00091 -0.20449 -0.00212
Si2 -0.00030 0.01933 0.00192
Si3 -0.00217 0.00156 -0.00032
Si4 0.00217 0.00426 0.00036
Si5 -0.00848 0.00331 -0.00041
Si6 0.00864 0.00131 0.00032
Ni1 -0.00463 0.03968 0.00028
Ni2 0.00574 0.00073 -0.00030
Ni3 -0.00128 0.07964 0.00170
Ni4 -0.00070 0.05102 -0.00145
Ni5 0.00517 0.00062 -0.00227
Ni6 -0.00510 0.00162 0.00228
In1 -0.00073 -0.00025 -0.00534
In2 0.00073 0.00128 0.00530
In3 -0.00736 -0.00056 -0.00155
In4 0.00738 0.00096 0.00159

Si1 moved by 0.00000 -0.01500 0.00000
Si1 0.00075 0.20485 -0.00216
Si2 -0.00032 -0.01968 0.00183
Si3 -0.00213 -0.00080 -0.00040
Si4 0.00216 -0.00501 0.00037
Si5 -0.00839 -0.00339 -0.00037
Si6 0.00826 -0.00123 0.00039
Ni1 -0.00429 -0.03912 0.00023
Ni2 0.00604 -0.00128 -0.00033
Ni3 -0.00130 -0.07964 0.00186
Ni4 -0.00084 -0.05102 -0.00142
Ni5 0.00516 -0.00068 -0.00227
Ni6 -0.00509 -0.00156 0.00225
In1 -0.00070 -0.00121 -0.00546
In2 0.00070 0.00018 0.00549
In3 -0.00732 -0.00097 -0.00163
In4 0.00733 0.00058 0.00161

Si1 moved by -0.00052 0.00000 0.01499
Si1 0.03149 0.00019 -0.08672
Si2 -0.00914 -0.00013 0.02180
Si3 -0.00200 0.00053 -0.00228
Si4 0.00092 -0.00048 0.01101
Si5 -0.01612 0.00007 0.00303
Si6 0.00796 -0.00010 0.00021
Ni1 -0.00488 0.00030 0.00261
Ni2 0.00552 -0.00032 -0.00035
Ni3 -0.01812 -0.00006 0.02819
Ni4 0.00801 -0.00002 0.02454
Ni5 0.00450 0.00003 -0.00163
Ni6 -0.00868 -0.00001 -0.00032
In1 -0.00140 -0.00068 -0.00517
In2 0.00101 0.00070 0.00599
In3 -0.00611 -0.00079 -0.00239
In4 0.00702 0.00077 0.00149

Si1 moved by 0.00052 0.00000 -0.01499
Si1 -0.02916 0.00017 0.08237
Si2 0.00790 -0.00022 -0.01734
Si3 -0.00209 0.00023 0.00153
Si4 0.00338 -0.00028 -0.01025
Si5 -0.00065 -0.00014 -0.00372
Si6 0.00892 0.00016 0.00057
Ni1 -0.00697 0.00027 -0.00193
Ni2 0.00621 -0.00025 -0.00033
Ni3 0.01736 0.00006 -0.02784
Ni4 -0.00867 0.00002 -0.02522
Ni5 0.00578 -0.00008 -0.00289
Ni6 -0.00144 0.00005 0.00498
In1 -0.00006 -0.00078 -0.00562
In2 0.00043 0.00076 0.00479
In3 -0.00861 -0.00075 -0.00081
In4 0.00767 0.00077 0.00170

Si1 moved by 0.01485 -0.00211 0.00001
Si1 -0.10070 0.02883 0.02447
Si2 0.00828 -0.00289 -0.00592
Si3 0.00907 0.00011 -0.00006
Si4 -0.00560 -0.00097 -0.00243
Si5 0.01626 -0.00055 -0.00940
Si6 0.01064 -0.00008 0.00125
Ni1 0.01884 -0.00582 -0.00318
Ni2 0.00811 -0.00042 0.00036
Ni3 0.01408 -0.01073 -0.01377
Ni4 0.01277 -0.00692 0.00738
Ni5 0.00581 -0.00019 -0.00158
Ni6 -0.00183 -0.00019 0.00393
In1 -0.00122 -0.00088 -0.00494
In2 0.00120 0.00072 0.00487
In3 -0.00439 -0.00081 -0.00171
In4 0.00866 0.00079 0.00072

Si1 moved by -0.01485 0.00211 -0.00001
Si1 0.09816 -0.02881 -0.02864
Si2 -0.00895 0.00257 0.01035
Si3 -0.01327 0.00065 -0.00072
Si4 0.00937 0.00020 0.00303
Si5 -0.03211 0.00046 0.00820
Si6 0.00626 0.00016 -0.00061
Ni1 -0.02935 0.00554 0.00366
Ni2 0.00359 -0.00013 -0.00106
Ni3 -0.01389 0.01147 0.01416
Ni4 -0.01272 0.00737 -0.00759
Ni5 0.00449 0.00013 -0.00294
Ni6 -0.00754 0.00023 0.00111
In1 -0.00025 -0.00058 -0.00585
In2 0.00029 0.00074 0.00592
In3 -0.01015 -0.00073 -0.00148
In4 0.00606 0.00074 0.00248

Si3 moved by 0.00000 0.01500 0.00000
Si1 0.00013 0.00136 -0.00177
Si2 -0.00019 0.00446 0.00185
Si3 0.00020 -0.12068 -0.00086
Si4 0.00209 -0.00035 0.00029
Si5 -0.00854 -0.00019 -0.00037
Si6 0.00800 0.03773 -0.00051
Ni1 -0.00578 0.00209 0.00032
Ni2 0.00576 -0.00615 -0.00008
Ni3 -0.00008 0.00127 -0.00001
Ni4 -0.00011 0.00711 0.00001
Ni5 0.00366 0.07059 -0.00116
Ni6 -0.00512 0.00001 0.00225
In1 -0.00076 -0.00030 -0.00525
In2 0.00074 0.00022 0.00526
In3 -0.00736 -0.00095 -0.00154
In4 0.00737 0.00379 0.00157

Si3 moved by 0.00000 -0.01500 0.00000
Si1 0.00034 -0.00101 -0.00206
Si2 -0.00033 -0.00481 0.00204
Si3 0.00059 0.12145 -0.00086
Si4 0.00206 -0.00041 0.00040
Si5 -0.00831 0.00011 -0.00036
Si6 0.00761 -0.03766 -0.00058
Ni1 -0.00606 -0.00153 0.00037
Ni2 0.00593 0.00559 -0.00026
Ni3 -0.00024 -0.00127 -0.00008
Ni4 -0.00007 -0.00710 0.00004
Ni5 0.00367 -0.07065 -0.00094
Ni6 -0.00517 0.00005 0.00227
In1 -0.00071 -0.00116 -0.00554
In2 0.00068 0.00124 0.00553
In3 -0.00736 -0.00059 -0.00165
In4 0.00738 -0.00226 0.00169

Si3 moved by -0.00052 0.00000 0.01499
Si1 0.00012 0.00022 -0.00384
Si2 -0.00268 -0.00018 0.01253
Si3 0.00193 0.00039 -0.17143
Si4 0.00379 -0.00043 0.00436
Si5 -0.00980 0.00004 -0.00009
Si6 0.02747 0.00001 0.02355
Ni1 -0.00616 0.00034 0.00176
Ni2 0.00276 -0.00032 0.07798
Ni3 0.02262 -0.00001 0.01320
Ni4 -0.01120 -0.00002 0.01115
Ni5 -0.02076 0.00000 0.02286
Ni6 -0.00485 -0.00003 0.00199
In1 -0.00165 -0.00072 -0.00514
In2 0.00091 0.00071 0.00483
In3 -0.00725 -0.00079 -0.00127
In4 0.00473 0.00081 0.00755

Si3 moved by 0.00052 0.00000 -0.01499
Si1 0.00021 0.00014 -0.00003
Si2 0.00233 -0.00017 -0.00864
Si3 -0.00569 0.00037 0.17298
Si4 0.00046 -0.00032 -0.00365
Si5 -0.00706 -0.00012 -0.00064
Si6 -0.01115 0.00006 -0.02308
Ni1 -0.00565 0.00022 -0.00109
Ni2 0.00840 -0.00024 -0.08067
Ni3 -0.02176 0.00001 -0.01315
Ni4 0.01195 0.00002 -0.01135
Ni5 0.03028 -0.00005 -0.02719
Ni6 -0.00545 0.00009 0.00252
In1 0.00026 -0.00074 -0.00566
In2 0.00050 0.00075 0.00595
In3 -0.00749 -0.00074 -0.00193
In4 0.00989 0.00072 -0.00437

Si3 moved by 0.01485 -0.00211 0.00001
Si1 0.01140 -0.00002 -0.00155
Si2 -0.00770 -0.00082 0.00053
Si3 -0.15376 0.01649 -0.00245
Si4 0.01342 -0.00037 0.00242
Si5 -0.00621 -0.00003 -0.00070
Si6 0.02246 -0.00499 0.01526
Ni1 -0.00440 -0.00002 -0.00019
Ni2 0.01375 0.00060 -0.00285
Ni3 0.04521 -0.00013 0.02140
Ni4 0.02413 -0.00099 -0.01059
Ni5 0.03150 -0.00943 -0.02327
Ni6 -0.00619 0.00005 0.00198
In1 0.00423 -0.00081 -0.00490
In2 0.00229 0.00083 0.00530
In3 -0.00668 -0.00072 -0.00120
In4 0.01655 0.00034 0.00080

Si3 moved by -0.01485 0.00211 -0.00001
Si1 -0.01097 0.00036 -0.00235
Si2 0.00728 0.00047 0.00343
Si3 0.14481 -0.01713 0.00057
Si4 -0.00902 -0.00039 -0.00168
Si5 -0.01070 -0.00005 -0.00002
Si6 -0.00551 0.00545 -0.01504
Ni1 -0.00737 0.00058 0.00086
Ni2 -0.00174 -0.00115 0.00237
Ni3 -0.04233 0.00022 -0.01947
Ni4 -0.02206 0.00101 0.00929
Ni5 -0.02151 0.01025 0.01944
Ni6 -0.00409 0.00000 0.00252
In1 -0.00581 -0.00064 -0.00594
In2 -0.00088 0.00063 0.00547
In3 -0.00809 -0.00082 -0.00199
In4 -0.00202 0.00119 0.00254

Si5 moved by 0.00000 0.01500 0.00000
Si1 0.00017 0.00353 -0.00181
Si2 -0.00014 0.00110 0.00178
Si3 -0.00213 0.00023 -0.00029
Si4 0.00154 0.03732 -0.00049
Si5 -0.00662 -0.13589 -0.00145
Si6 0.00851 0.00056 0.00034
Ni1 -0.00741 0.08076 0.00168
Ni2 0.00586 -0.00021 -0.00026
Ni3 0.00000 -0.00227 -0.00001
Ni4 0.00004 0.00150 0.00004
Ni5 0.00504 -0.00001 -0.00228
Ni6 -0.00504 -0.00184 0.00250
In1 -0.00073 0.00139 -0.00523
In2 0.00061 -0.00076 0.00527
In3 -0.00708 0.01349 -0.00134
In4 0.00738 0.00111 0.00154

Si5 moved by 0.00000 -0.01500 0.00000
Si1 0.00024 -0.00318 -0.00201
Si2 -0.00026 -0.00145 0.00204
Si3 -0.00211 0.00053 -0.00044
Si4 0.00138 -0.03808 -0.00045
Si5 -0.00638 0.13582 -0.00148
Si6 0.00840 -0.00049 0.00038
Ni1 -0.00735 -0.08020 0.00186
Ni2 0.00588 -0.00035 -0.00041
Ni3 -0.00002 0.00227 0.00005
Ni4 -0.00001 -0.00150 0.00000
Ni5 0.00525 -0.00004 -0.00224
Ni6 -0.00523 0.00190 0.00235
In1 -0.00072 -0.00284 -0.00553
In2 0.00056 0.00222 0.00559
In3 -0.00701 -0.01502 -0.00135
In4 0.00737 0.00042 0.00166

Si5 moved by -0.00052 0.00000 0.01499
Si1 -0.00963 0.00015 0.00132
Si2 0.00066 -0.00021 0.00178
Si3 -0.00255 0.00038 -0.00006
Si4 0.01658 -0.00035 0.02344
Si5 0.01712 -0.00001 -0.16571
Si6 0.00966 0.00002 0.00088
Ni1 -0.03102 0.00039 0.02888
Ni2 0.00665 -0.00027 -0.00036
Ni3 -0.00191 -0.00001 0.00204
Ni4 -0.00016 0.00003 0.00136
Ni5 0.00436 -0.00001 -0.00220
Ni6 -0.00144 -0.00002 0.08936
In1 -0.00025 -0.00076 -0.00441
In2 -0.02059 0.00069 0.01061
In3 0.00402 -0.00081 0.01146
In4 0.00850 0.00079 0.00162

Si5 moved by 0.00052 0.00000 -0.01499
Si1 0.00982 0.00020 -0.00530
Si2 -0.00106 -0.00014 0.00204
Si3 -0.00170 0.00038 -0.00067
Si4 -0.01300 -0.00041 -0.02289
Si5 -0.03279 -0.00006 0.16771
Si6 0.00727 0.00006 -0.00017
Ni1 0.01855 0.00017 -0.02807
Ni2 0.00514 -0.00029 -0.00031
Ni3 0.00181 0.00001 -0.00202
Ni4 0.00020 -0.00003 -0.00134
Ni5 0.00591 -0.00005 -0.00232
Ni6 -0.00919 0.00007 -0.08758
In1 -0.00118 -0.00070 -0.00637
In2 0.02239 0.00077 0.00034
In3 -0.01837 -0.00072 -0.01462
In4 0.00623 0.00075 0.00158

Si5 moved by 0.01485 -0.00211 0.00001
Si1 0.02386 -0.00035 -0.00848
Si2 0.00195 -0.00017 0.00150
Si3 0.00013 0.00030 -0.00166
Si4 0.01616 -0.00529 0.01966
Si5 -0.12286 0.01840 0.02029
Si6 0.00372 0.00001 0.00138
Ni1 0.01492 -0.01067 -0.01758
Ni2 0.00898 -0.00026 0.00123
Ni3 -0.00299 0.00024 -0.00042
Ni4 0.00670 -0.00026 -0.00101
Ni5 0.00330 -0.00008 -0.00237
Ni6 -0.00512 0.00038 -0.00751
In1 0.00232 -0.00104 -0.00611
In2 0.04022 0.00106 -0.01204
In3 0.00176 -0.00294 0.01103
In4 0.00696 0.00068 0.00209

Si5 moved by -0.01485 0.00211 -0.00001
Si1 -0.02450 0.00068 0.00520
Si2 -0.00247 -0.00019 0.00227
Si3 -0.00434 0.00048 0.00092
Si4 -0.01184 0.00491 -0.01960
Si5 0.10402 -0.01953 -0.02111
Si6 0.01313 0.00005 -0.00067
Ni1 -0.02680 0.01208 0.01885
Ni2 0.00278 -0.00030 -0.00189
Ni3 0.00290 -0.00023 0.00039
Ni4 -0.00656 0.00024 0.00104
Ni5 0.00700 0.00003 -0.00213
Ni6 -0.00479 -0.00033 0.01245
In1 -0.00370 -0.00042 -0.00468
In2 -0.03623 0.00046 0.02168
In3 -0.01634 0.00122 -0.01384
In4 0.00773 0.00085 0.00113

Ni1 moved by 0.00000 0.01500 0.00000
Si1 -0.00131 0.03958 -0.00183
Si2 -0.00020 0.00083 0.00189
Si3 -0.00213 0.00219 -0.00031
Si4 0.00217 -0.00625 0.00051
Si5 -0.00704 0.08045 -0.00176
Si6 0.00848 0.00011 0.00038
Ni1 -0.00670 -0.13984 0.00022
Ni2 0.00588 -0.00052 -0.00034
Ni3 0.00008 -0.01049 -0.00002
Ni4 0.00023 -0.01374 0.00009
Ni5 0.00516 0.00066 -0.00229
Ni6 -0.00455 0.05170 0.00349
In1 -0.00071 -0.00034 -0.00534
In2 0.00073 0.00087 0.00538
In3 -0.00746 -0.00605 -0.00165
In4 0.00736 0.00084 0.00157

Ni1 moved by 0.00000 -0.01500 0.00000
Si1 -0.00103 -0.03923 -0.00186
Si2 -0.00019 -0.00118 0.00197
Si3 -0.00204 -0.00143 -0.00042
Si4 0.00207 0.00549 0.00058
Si5 -0.00688 -0.08052 -0.00196
Si6 0.00842 -0.00004 0.00035
Ni1 -0.00736 0.14039 0.00019
Ni2 0.00586 -0.00004 -0.00034
Ni3 0.00013 0.01049 -0.00008
Ni4 0.00024 0.01374 0.00017
Ni5 0.00512 -0.00072 -0.00225
Ni6 -0.00431 -0.05164 0.00366
In1 -0.00073 -0.00112 -0.00544
In2 0.00074 0.00059 0.00543
In3 -0.00738 0.00452 -0.00165
In4 0.00734 0.00069 0.00165

Ni1 moved by -0.00052 0.00000 0.01499
Si1 -0.00396 0.00021 0.00018
Si2 0.00037 -0.00016 0.00194
Si3 -0.00269 0.00035 0.00106
Si4 -0.00112 -0.00029 0.07879
Si5 -0.02730 -0.00012 0.02828
Si6 0.00993 0.00012 0.00036
Ni1 -0.02054 0.00029 -0.16558
Ni2 0.00669 -0.00028 -0.00152
Ni3 -0.01432 0.00002 0.00625
Ni4 0.02704 0.00002 0.00693
Ni5 0.00481 -0.00008 -0.00267
Ni6 0.01102 -0.00005 0.04351
In1 -0.00109 -0.00071 -0.00465
In2 0.00096 0.00074 0.00488
In3 0.00183 -0.00077 0.00091
In4 0.00839 0.00071 0.00134

Ni1 moved by 0.00052 0.00000 -0.01499
Si1 0.00460 0.00014 -0.00398
Si2 -0.00091 -0.00019 0.00189
Si3 -0.00152 0.00041 -0.00178
Si4 0.00479 -0.00047 -0.07986
Si5 0.01100 0.00004 -0.02906
Si6 0.00698 -0.00004 0.00037
Ni1 0.00850 0.00027 0.16767
Ni2 0.00511 -0.00028 0.00083
Ni3 0.01374 -0.00002 -0.00606
Ni4 -0.02740 -0.00002 -0.00681
Ni5 0.00544 0.00003 -0.00187
Ni6 -0.02027 0.00010 -0.03877
In1 -0.00032 -0.00075 -0.00613
In2 0.00055 0.00072 0.00595
In3 -0.01663 -0.00077 -0.00427
In4 0.00635 0.00083 0.00187

Ni1 moved by 0.01485 -0.00211 0.00001
Si1 0.02376 -0.00515 0.00006
Si2 0.00192 -0.00045 0.00167
Si3 -0.00066 0.00026 -0.00057
Si4 0.00994 0.00036 -0.00201
Si5 0.01257 -0.01180 -0.02452
Si6 0.01157 0.00001 0.00120
Ni1 -0.15595 0.02060 -0.01925
Ni2 -0.00373 -0.00023 0.00010
Ni3 0.02122 0.00145 -0.00836
Ni4 0.04657 0.00190 0.02358
Ni5 0.00579 -0.00007 -0.00285
Ni6 -0.01130 -0.00752 0.02128
In1 -0.00397 -0.00083 -0.00561
In2 0.00523 0.00066 0.00512
In3 0.03001 0.00005 0.00746
In4 0.00702 0.00077 0.00270

Ni1 moved by -0.01485 0.00211 -0.00001
Si1 -0.02443 0.00626 -0.00366
Si2 -0.00256 0.00013 0.00219
Si3 -0.00368 0.00049 -0.00016
Si4 -0.00550 -0.00112 0.00289
Si5 -0.02917 0.01086 0.02314
Si6 0.00539 0.00005 -0.00051
Ni1 0.14606 -0.01941 0.02020
Ni2 0.01585 -0.00033 -0.00079
Ni3 -0.02276 -0.00154 0.00939
Ni4 -0.04906 -0.00204 -0.02512
Ni5 0.00454 0.00003 -0.00178
Ni6 0.00076 0.00723 -0.01680
In1 0.00243 -0.00063 -0.00517
In2 -0.00358 0.00077 0.00565
In3 -0.04204 -0.00153 -0.01001
In4 0.00776 0.00077 0.00055

Ni3 moved by 0.00000 0.01500 0.00000
Si1 0.00142 0.07982 -0.00378
Si2 -0.00126 0.07947 0.00366
Si3 -0.00190 0.00165 -0.00031
Si4 0.00191 0.00089 0.00029
Si5 -0.00848 -0.00231 -0.00036
Si6 0.00832 -0.00223 0.00033
Ni1 -0.00602 -0.01021 0.00037
Ni2 0.00605 -0.01077 -0.00032
Ni3 -0.00018 -0.10986 0.00010
Ni4 -0.00005 -0.03187 0.00006
Ni5 0.00520 0.00231 -0.00231
Ni6 -0.00510 0.00237 0.00224
In1 -0.00069 -0.00050 -0.00542
In2 0.00074 0.00096 0.00540
In3 -0.00736 -0.00063 -0.00159
In4 0.00739 0.00090 0.00164

Ni3 moved by -0.00052 0.00000 0.01499
Si1 -0.01394 0.00010 0.02600
Si2 -0.01531 -0.00025 0.03025
Si3 0.01652 0.00041 0.01269
Si4 0.02166 -0.00035 0.01346
Si5 -0.00869 -0.00007 0.00172
Si6 0.00806 0.00001 0.00245
Ni1 -0.01532 0.00031 0.00651
Ni2 -0.00411 -0.00025 0.00610
Ni3 0.02168 0.00011 -0.28669
Ni4 -0.01441 -0.00009 0.18718
Ni5 0.00698 0.00000 -0.00238
Ni6 -0.00340 0.00005 0.00211
In1 -0.00044 -0.00076 -0.00522
In2 0.00099 0.00070 0.00558
In3 -0.00751 -0.00073 -0.00149
In4 0.00725 0.00080 0.00173

Ni3 moved by 0.01485 -0.00211 0.00001
Si1 0.01417 -0.01137 -0.01919
Si2 0.01379 -0.01098 -0.01493
Si3 0.04026 0.00025 0.02214
Si4 0.04730 -0.00045 0.02491
Si5 -0.01128 0.00029 -0.00230
Si6 0.00541 0.00037 -0.00158
Ni1 0.01680 0.00177 -0.01342
Ni2 0.02718 0.00114 -0.01289
Ni3 -0.13971 0.01525 0.01640
Ni4 -0.03111 0.00453 -0.00060
Ni5 0.01315 -0.00034 -0.00243
Ni6 0.00278 -0.00030 0.00204
In1 -0.00026 -0.00075 -0.00573
In2 0.00116 0.00071 0.00510
In3 -0.00720 -0.00082 -0.00039
In4 0.00755 0.00071 0.00287

Ni4 moved by 0.00000 0.01500 0.00000
Si1 0.00088 0.05121 -0.00060
Si2 -0.00084 0.05086 0.00056
Si3 -0.00198 0.00748 -0.00039
Si4 0.00197 0.00672 0.00034
Si5 -0.00855 0.00146 -0.00033
Si6 0.00848 0.00154 0.00038
Ni1 -0.00605 -0.01346 0.00031
Ni2 0.00613 -0.01402 -0.00026
Ni3 0.00005 -0.03187 -0.00007
Ni4 -0.00003 -0.05947 0.00005
Ni5 0.00510 -0.00023 -0.00219
Ni6 -0.00509 -0.00018 0.00220
In1 -0.00076 -0.00025 -0.00538
In2 0.00072 0.00121 0.00539
In3 -0.00737 -0.00127 -0.00159
In4 0.00734 0.00026 0.00158

Ni4 moved by -0.00052 0.00000 0.01499
Si1 0.00773 0.00016 0.02333
Si2 0.00646 -0.00019 0.02634
Si3 -0.01337 0.00037 0.01103
Si4 -0.00831 -0.00039 0.01152
Si5 -0.00977 -0.00002 0.00094
Si6 0.00725 0.00006 0.00168
Ni1 0.01731 0.00024 0.00706
Ni2 0.02848 -0.00032 0.00639
Ni3 0.00033 0.00004 0.18769
Ni4 -0.03406 0.00006 -0.28089
Ni5 0.00433 -0.00004 0.00036
Ni6 -0.00590 0.00002 0.00487
In1 -0.00033 -0.00070 -0.00555
In2 0.00115 0.00076 0.00520
In3 -0.00802 -0.00079 -0.00157
In4 0.00672 0.00074 0.00160

Ni4 moved by 0.01485 -0.00211 0.00001
Si1 0.01297 -0.00714 0.00700
Si2 0.01253 -0.00704 0.01044
Si3 0.01996 -0.00063 -0.01031
Si4 0.02623 -0.00140 -0.01103
Si5 -0.00193 -0.00023 -0.00030
Si6 0.01520 -0.00014 0.00039
Ni1 0.04318 0.00226 0.02988
Ni2 0.05244 0.00158 0.02738
Ni3 -0.03111 0.00442 -0.01518
Ni4 -0.15564 0.00832 -0.03934
Ni5 0.00860 -0.00002 -0.00057
Ni6 -0.00157 0.00001 0.00394
In1 0.00030 -0.00078 -0.00489
In2 0.00184 0.00068 0.00583
In3 -0.00885 -0.00071 -0.00321
In4 0.00585 0.00082 -0.00005

Ni5 moved by 0.00000 0.01500 0.00000
Si1 0.00014 0.00082 -0.00187
Si2 -0.00020 0.00142 0.00197
Si3 -0.00057 0.07100 -0.00173
Si4 0.00214 -0.00040 0.00030
Si5 -0.00849 -0.00002 -0.00035
Si6 0.00861 -0.00184 0.00048
Ni1 -0.00585 0.00097 0.00030
Ni2 0.00641 0.05139 0.00089
Ni3 -0.00001 0.00234 0.00003
Ni4 -0.00001 -0.00021 0.00000
Ni5 0.00356 -0.14474 -0.00252
Ni6 -0.00508 -0.00054 0.00226
In1 -0.00073 -0.00202 -0.00532
In2 0.00071 -0.00024 0.00532
In3 -0.00738 -0.00033 -0.00157
In4 0.00677 0.02239 0.00182

Ni5 moved by 0.00000 -0.01500 0.00000
Si1 0.00028 -0.00047 -0.00198
Si2 -0.00023 -0.00177 0.00203
Si3 -0.00073 -0.07024 -0.00177
Si4 0.00209 -0.00036 0.00041
Si5 -0.00839 -0.00006 -0.00039
Si6 0.00843 0.00191 0.00055
Ni1 -0.00594 -0.00041 0.00041
Ni2 0.00665 -0.05195 0.00104
Ni3 -0.00004 -0.00234 -0.00001
Ni4 0.00006 0.00021 0.00003
Ni5 0.00362 0.14468 -0.00283
Ni6 -0.00522 0.00060 0.00226
In1 -0.00070 0.00056 -0.00551
In2 0.00070 0.00170 0.00547
In3 -0.00737 -0.00120 -0.00163
In4 0.00679 -0.02086 0.00192

Ni5 moved by -0.00052 0.00000 0.01499
Si1 0.00086 0.00017 -0.00125
Si2 0.00128 -0.00015 -0.00044
Si3 -0.02418 0.00027 0.02460
Si4 0.00187 -0.00039 0.00008
Si5 -0.00850 -0.00005 -0.00027
Si6 -0.00182 0.00010 0.08702
Ni1 -0.00644 0.00026 -0.00006
Ni2 0.02578 -0.00036 0.04098
Ni3 -0.00049 -0.00004 -0.00022
Ni4 0.00161 0.00001 0.00270
Ni5 0.02058 0.00013 -0.15447
Ni6 -0.00434 0.00002 0.00261
In1 0.00430 -0.00072 -0.00291
In2 0.00052 0.00072 0.00469
In3 -0.00752 -0.00075 -0.00192
In4 -0.00351 0.00079 -0.00114

Ni5 moved by 0.00052 0.00000 -0.01499
Si1 -0.00047 0.00018 -0.00260
Si2 -0.00137 -0.00019 0.00452
Si3 0.02085 0.00049 -0.02567
Si4 0.00234 -0.00037 0.00064
Si5 -0.00839 -0.00002 -0.00044
Si6 0.01844 -0.00003 -0.08897
Ni1 -0.00532 0.00030 0.00076
Ni2 -0.01300 -0.00020 -0.04155
Ni3 0.00046 0.00003 0.00020
Ni4 -0.00155 -0.00001 -0.00270
Ni5 -0.01195 -0.00018 0.15267
Ni6 -0.00594 0.00003 0.00191
In1 -0.00596 -0.00074 -0.00788
In2 0.00092 0.00074 0.00612
In3 -0.00721 -0.00078 -0.00130
In4 0.01812 0.00075 0.00429

Ni5 moved by 0.01485 -0.00211 0.00001
Si1 0.00093 0.00010 -0.00256
Si2 0.00318 -0.00040 -0.00118
Si3 0.02449 -0.01000 -0.02521
Si4 0.00105 -0.00035 0.00063
Si5 -0.01029 -0.00014 -0.00122
Si6 0.00846 0.00040 0.00437
Ni1 -0.00523 0.00020 0.00008
Ni2 -0.00024 -0.00781 0.01500
Ni3 0.00796 -0.00028 0.00206
Ni4 0.00355 0.00002 -0.00072
Ni5 -0.05067 0.02070 0.01175
Ni6 -0.00497 0.00018 0.00307
In1 0.00811 -0.00056 -0.00376
In2 -0.00473 0.00090 0.00714
In3 -0.00937 -0.00080 -0.00285
In4 0.02778 -0.00218 -0.00660

Ni5 moved by -0.01485 0.00211 -0.00001
Si1 -0.00042 0.00027 -0.00133
Si2 -0.00254 0.00006 0.00578
Si3 -0.02850 0.00985 0.02350
Si4 0.00314 -0.00041 0.00009
Si5 -0.00657 0.00007 0.00046
Si6 0.00882 -0.00031 -0.00346
Ni1 -0.00647 0.00036 0.00065
Ni2 0.01182 0.00694 -0.01566
Ni3 -0.00798 0.00028 -0.00204
Ni4 -0.00349 -0.00004 0.00059
Ni5 0.06080 -0.01989 -0.01635
Ni6 -0.00540 -0.00012 0.00147
In1 -0.01033 -0.00091 -0.00736
In2 0.00622 0.00056 0.00375
In3 -0.00537 -0.00074 -0.00035
In4 -0.01374 0.00404 0.01025

In1 moved by 0.00000 0.01500 0.00000
Si1 0.00013 0.00065 -0.00186
Si2 -0.00016 0.00037 0.00188
Si3 -0.00212 0.00081 -0.00034
Si4 0.00214 -0.00089 0.00034
Si5 -0.00848 0.00208 -0.00038
Si6 0.00838 -0.00145 0.00036
Ni1 -0.00593 0.00067 0.00037
Ni2 0.00588 -0.00014 -0.00034
Ni3 0.00002 0.00023 -0.00002
Ni4 0.00002 0.00048 0.00003
Ni5 0.00513 -0.00132 -0.00227
Ni6 -0.00510 -0.00094 0.00225
In1 -0.00073 -0.03293 -0.00560
In2 0.00050 0.01292 0.00518
In3 -0.00729 -0.00559 -0.00159
In4 0.00762 0.02505 0.00200

In1 moved by 0.00000 -0.01500 0.00000
Si1 0.00030 -0.00030 -0.00196
Si2 -0.00030 -0.00072 0.00193
Si3 -0.00207 -0.00005 -0.00036
Si4 0.00210 0.00013 0.00037
Si5 -0.00845 -0.00215 -0.00033
Si6 0.00820 0.00153 0.00043
Ni1 -0.00584 -0.00011 0.00032
Ni2 0.00595 -0.00042 -0.00035
Ni3 -0.00001 -0.00023 0.00003
Ni4 -0.00001 -0.00048 -0.00003
Ni5 0.00514 0.00126 -0.00229
Ni6 -0.00518 0.00099 0.00227
In1 -0.00063 0.03147 -0.00569
In2 0.00034 -0.01145 0.00525
In3 -0.00723 0.00405 -0.00166
In4 0.00771 -0.02352 0.00206

In1 moved by -0.00052 0.00000 0.01499
Si1 0.00070 0.00023 -0.00164
Si2 -0.00077 -0.00027 0.00247
Si3 -0.00173 0.00053 -0.00004
Si4 0.00197 -0.00052 -0.00021
Si5 -0.00926 0.00012 0.00058
Si6 -0.00971 -0.00012 0.00570
Ni1 -0.00599 0.00033 0.00109
Ni2 0.00546 -0.00031 -0.00088
Ni3 -0.00033 -0.00001 0.00016
Ni4 0.00043 0.00001 -0.00018
Ni5 0.00670 0.00006 0.00007
Ni6 -0.00324 -0.00005 0.00162
In1 0.00728 -0.00067 -0.07630
In2 0.01384 0.00069 0.01747
In3 -0.02017 -0.00078 -0.00237
In4 0.01483 0.00076 0.05245

In1 moved by 0.00052 0.00000 -0.01499
Si1 -0.00027 0.00011 -0.00216
Si2 0.00034 -0.00008 0.00134
Si3 -0.00247 0.00024 -0.00066
Si4 0.00228 -0.00025 0.00093
Si5 -0.00765 -0.00018 -0.00129
Si6 0.02701 0.00019 -0.00478
Ni1 -0.00579 0.00023 -0.00041
Ni2 0.00631 -0.00025 0.00024
Ni3 0.00034 0.00001 -0.00016
Ni4 -0.00044 -0.00001 0.00017
Ni5 0.00369 -0.00012 -0.00465
Ni6 -0.00703 0.00010 0.00291
In1 -0.00968 -0.00078 0.06475
In2 -0.01278 0.00077 -0.00663
In3 0.00525 -0.00075 -0.00098
In4 0.00089 0.00077 -0.04862

In1 moved by 0.01485 -0.00211 0.00001
Si1 -0.00025 0.00010 -0.00259
Si2 0.00024 -0.00023 0.00222
Si3 0.00295 0.00029 -0.00113
Si4 0.00371 -0.00028 0.00062
Si5 -0.00553 -0.00034 0.00022
Si6 0.04783 0.00031 -0.02020
Ni1 -0.00908 0.00023 -0.00015
Ni2 0.01031 -0.00031 0.00001
Ni3 0.00045 -0.00001 0.00028
Ni4 0.00109 -0.00009 0.00045
Ni5 0.01469 0.00014 0.00334
Ni6 -0.01061 0.00017 0.00190
In1 -0.10239 0.00373 -0.00025
In2 0.01333 -0.00083 0.01882
In3 0.02883 -0.00018 -0.01659
In4 0.00444 -0.00272 0.01305

In1 moved by -0.01485 0.00211 -0.00001
Si1 0.00070 0.00026 -0.00122
Si2 -0.00066 -0.00012 0.00161
Si3 -0.00709 0.00046 0.00042
Si4 0.00054 -0.00048 0.00009
Si5 -0.01154 0.00027 -0.00093
Si6 -0.02860 -0.00016 0.01975
Ni1 -0.00269 0.00032 0.00084
Ni2 0.00150 -0.00026 -0.00069
Ni3 -0.00046 0.00001 -0.00029
Ni4 -0.00105 0.00009 -0.00043
Ni5 -0.00374 -0.00019 -0.00746
Ni6 0.00035 -0.00011 0.00267
In1 0.10022 -0.00521 -0.00998
In2 -0.01211 0.00244 -0.00846
In3 -0.04539 -0.00142 0.01407
In4 0.01002 0.00412 -0.00998

In3 moved by 0.00000 0.01500 0.00000
Si1 0.00020 0.00038 -0.00194
Si2 -0.00016 0.00002 0.00192
Si3 -0.00209 0.00020 -0.00039
Si4 0.00218 0.00264 0.00043
Si5 -0.00885 0.01422 -0.00065
Si6 0.00839 0.00038 0.00038
Ni1 -0.00578 -0.00501 0.00038
Ni2 0.00590 -0.00021 -0.00040
Ni3 -0.00004 0.00013 0.00004
Ni4 -0.00002 -0.00050 -0.00003
Ni5 0.00518 0.00041 -0.00225
Ni6 -0.00587 0.02165 0.00254
In1 -0.00088 -0.00555 -0.00539
In2 0.00098 0.02501 0.00583
In3 -0.00654 -0.05606 -0.00209
In4 0.00741 0.00229 0.00162

In3 moved by 0.00000 -0.01500 0.00000
Si1 0.00022 -0.00003 -0.00190
Si2 -0.00027 -0.00036 0.00191
Si3 -0.00214 0.00056 -0.00034
Si4 0.00218 -0.00340 0.00034
Si5 -0.00869 -0.01429 -0.00056
Si6 0.00846 -0.00031 0.00034
Ni1 -0.00587 0.00557 0.00037
Ni2 0.00589 -0.00035 -0.00028
Ni3 0.00004 -0.00013 -0.00003
Ni4 0.00001 0.00050 0.00002
Ni5 0.00511 -0.00046 -0.00227
Ni6 -0.00573 -0.02160 0.00251
In1 -0.00077 0.00409 -0.00536
In2 0.00099 -0.02355 0.00583
In3 -0.00680 0.05453 -0.00217
In4 0.00736 -0.00076 0.00158

In3 moved by -0.00052 0.00000 0.01499
Si1 0.00001 0.00022 -0.00274
Si2 -0.00116 -0.00019 0.00178
Si3 -0.00174 0.00044 -0.00003
Si4 0.00087 -0.00044 0.00634
Si5 0.00362 -0.00003 0.01266
Si6 0.00891 -0.00002 0.00036
Ni1 0.00168 0.00028 0.00293
Ni2 0.00699 -0.00032 -0.00061
Ni3 0.00125 0.00003 0.00017
Ni4 -0.00158 0.00000 -0.00002
Ni5 0.00398 0.00000 -0.00260
Ni6 -0.01444 -0.00002 -0.00050
In1 -0.01737 -0.00069 -0.00614
In2 0.01278 0.00069 0.05636
In3 -0.01273 -0.00073 -0.07012
In4 0.00892 0.00078 0.00215

In3 moved by 0.00052 0.00000 -0.01499
Si1 0.00042 0.00014 -0.00106
Si2 0.00071 -0.00016 0.00203
Si3 -0.00250 0.00032 -0.00070
Si4 0.00330 -0.00032 -0.00567
Si5 -0.02082 -0.00004 -0.01349
Si6 0.00793 0.00010 0.00035
Ni1 -0.01343 0.00028 -0.00213
Ni2 0.00480 -0.00024 -0.00008
Ni3 -0.00125 -0.00003 -0.00016
Ni4 0.00161 0.00001 0.00001
Ni5 0.00635 -0.00006 -0.00192
Ni6 0.00402 0.00008 0.00482
In1 0.01612 -0.00076 -0.00447
In2 -0.01057 0.00076 -0.04503
In3 -0.00248 -0.00080 0.06645
In4 0.00580 0.00075 0.00104

In3 moved by 0.01485 -0.00211 0.00001
Si1 0.00303 0.00013 -0.00059
Si2 0.00107 -0.00018 0.00164
Si3 -0.00141 0.00040 -0.00023
Si4 0.01129 -0.00080 -0.00183
Si5 0.00054 -0.00199 0.01086
Si6 0.00802 -0.00001 0.00147
Ni1 0.02878 0.00095 0.01033
Ni2 0.00555 -0.00028 0.00066
Ni3 0.00016 0.00000 -0.00012
Ni4 -0.00150 0.00006 -0.00070
Ni5 0.00315 -0.00010 -0.00249
Ni6 0.01524 -0.00285 -0.00749
In1 0.03731 -0.00005 -0.01711
In2 -0.00223 -0.00279 0.01225
In3 -0.11993 0.00694 -0.00995
In4 0.01093 0.00057 0.00330

In3 moved by -0.01485 0.00211 -0.00001
Si1 -0.00272 0.00022 -0.00327
Si2 -0.00152 -0.00017 0.00220
Si3 -0.00281 0.00035 -0.00053
Si4 -0.00729 0.00006 0.00265
Si5 -0.01757 0.00209 -0.01197
Si6 0.00878 0.00008 -0.00074
Ni1 -0.04325 -0.00045 -0.01046
Ni2 0.00629 -0.00028 -0.00135
Ni3 -0.00020 0.00000 0.00014
Ni4 0.00151 -0.00006 0.00069
Ni5 0.00716 0.00004 -0.00204
Ni6 -0.02630 0.00325 0.01252
In1 -0.03691 -0.00135 0.00552
In2 0.00336 0.00411 -0.00145
In3 0.10757 -0.00886 0.00814
In4 0.00391 0.00096 -0.00004
```

### The stretched cell

Its vectors, as rows in Å, are:

```
-0.0004   3.7815   0.0004
-0.1588   0.0005   4.7526
13.4989  -1.8923   0.0308
```

It returned this stress in GPa, positive in tension:

```
1.0304  0.0086  0.0306
0.0086  1.0850  0.0013
0.0306  0.0013  1.0805
```

So its pressure is -1.0646 GPa from the relaxed cell's -0.0007, at a volume +1.20% from it. The largest force left on an atom is 7.0 meV/Å. Its displaced cells returned these forces in eV/Å, with the shifts in Å:

```
at rest
Si1 0.00291 0.00013 -0.00078
Si2 -0.00291 -0.00013 0.00078
Si3 -0.00409 0.00070 0.00013
Si4 0.00409 -0.00070 -0.00013
Si5 -0.00230 0.00096 0.00106
Si6 0.00230 -0.00096 -0.00106
Ni1 -0.00523 0.00072 -0.00267
Ni2 0.00523 -0.00072 0.00267
Ni3 0.00000 0.00000 0.00000
Ni4 0.00000 0.00000 0.00000
Ni5 0.00598 0.00022 -0.00367
Ni6 -0.00598 -0.00022 0.00367
In1 -0.00169 -0.00075 -0.00585
In2 0.00169 0.00075 0.00585
In3 -0.00468 -0.00114 0.00031
In4 0.00468 0.00114 -0.00031

Si1 moved by 0.00000 0.01500 0.00000
Si1 0.00375 -0.19371 -0.00102
Si2 -0.00305 0.01893 0.00086
Si3 -0.00416 0.00193 0.00014
Si4 0.00414 0.00363 -0.00010
Si5 -0.00234 0.00444 0.00101
Si6 0.00246 0.00020 -0.00110
Ni1 -0.00411 0.03797 -0.00270
Ni2 0.00514 0.00030 0.00268
Ni3 -0.00123 0.07483 0.00164
Ni4 -0.00069 0.04797 -0.00141
Ni5 0.00604 0.00081 -0.00368
Ni6 -0.00599 0.00139 0.00370
In1 -0.00167 -0.00032 -0.00586
In2 0.00167 0.00132 0.00582
In3 -0.00469 -0.00100 0.00035
In4 0.00473 0.00129 -0.00031

Si1 moved by 0.00000 -0.01500 0.00000
Si1 0.00327 0.19397 -0.00098
Si2 -0.00296 -0.01918 0.00067
Si3 -0.00407 -0.00054 0.00011
Si4 0.00413 -0.00503 -0.00014
Si5 -0.00225 -0.00252 0.00105
Si6 0.00217 -0.00213 -0.00102
Ni1 -0.00360 -0.03654 -0.00280
Ni2 0.00533 -0.00174 0.00270
Ni3 -0.00125 -0.07484 0.00176
Ni4 -0.00081 -0.04798 -0.00133
Ni5 0.00597 -0.00036 -0.00369
Ni6 -0.00589 -0.00184 0.00366
In1 -0.00171 -0.00118 -0.00586
In2 0.00169 0.00019 0.00589
In3 -0.00463 -0.00128 0.00028
In4 0.00462 0.00100 -0.00030

Si1 moved by -0.00050 0.00000 0.01499
Si1 0.03073 0.00010 -0.08182
Si2 -0.01041 -0.00003 0.01932
Si3 -0.00360 0.00079 -0.00153
Si4 0.00234 -0.00075 0.01020
Si5 -0.00926 0.00109 0.00474
Si6 0.00179 -0.00113 -0.00150
Ni1 -0.00379 0.00078 0.00013
Ni2 0.00459 -0.00075 0.00252
Ni3 -0.01733 -0.00006 0.02664
Ni4 0.00717 -0.00004 0.02311
Ni5 0.00516 0.00031 -0.00301
Ni6 -0.00769 -0.00030 0.00136
In1 -0.00224 -0.00071 -0.00560
In2 0.00171 0.00072 0.00628
In3 -0.00363 -0.00120 -0.00043
In4 0.00445 0.00119 -0.00041

Si1 moved by 0.00050 0.00000 -0.01499
Si1 -0.02317 0.00017 0.07975
Si2 0.00386 -0.00023 -0.01717
Si3 -0.00442 0.00061 0.00177
Si4 0.00588 -0.00065 -0.01041
Si5 0.00470 0.00085 -0.00259
Si6 0.00285 -0.00081 -0.00057
Ni1 -0.00672 0.00066 -0.00545
Ni2 0.00581 -0.00069 0.00282
Ni3 0.01660 0.00006 -0.02628
Ni4 -0.00780 0.00005 -0.02379
Ni5 0.00679 0.00015 -0.00434
Ni6 -0.00407 -0.00016 0.00613
In1 -0.00115 -0.00078 -0.00611
In2 0.00168 0.00077 0.00541
In3 -0.00573 -0.00109 0.00104
In4 0.00489 0.00110 -0.00020

Si1 moved by 0.01485 -0.00208 0.00003
Si1 -0.09399 0.02711 0.02237
Si2 0.00505 -0.00280 -0.00573
Si3 0.00693 0.00048 0.00055
Si4 -0.00357 -0.00129 -0.00274
Si5 0.02025 0.00047 -0.00687
Si6 0.00465 -0.00110 -0.00060
Ni1 0.01686 -0.00504 -0.00611
Ni2 0.00795 -0.00089 0.00338
Ni3 0.01350 -0.00998 -0.01269
Ni4 0.01228 -0.00643 0.00677
Ni5 0.00730 0.00007 -0.00305
Ni6 -0.00106 -0.00043 0.00597
In1 -0.00248 -0.00091 -0.00572
In2 0.00242 0.00074 0.00557
In3 -0.00208 -0.00117 -0.00009
In4 0.00599 0.00116 -0.00100

Si1 moved by -0.01485 0.00208 -0.00003
Si1 0.09713 -0.02717 -0.02430
Si2 -0.01123 0.00258 0.00781
Si3 -0.01514 0.00092 -0.00033
Si4 0.01138 -0.00012 0.00235
Si5 -0.02396 0.00144 0.00859
Si6 0.00001 -0.00083 -0.00163
Ni1 -0.02618 0.00566 0.00059
Ni2 0.00250 -0.00054 0.00194
Ni3 -0.01334 0.01067 0.01305
Ni4 -0.01227 0.00686 -0.00698
Ni5 0.00468 0.00038 -0.00426
Ni6 -0.00991 -0.00002 0.00192
In1 -0.00093 -0.00060 -0.00599
In2 0.00100 0.00076 0.00614
In3 -0.00716 -0.00112 0.00071
In4 0.00341 0.00113 0.00039

Si3 moved by 0.00000 0.01500 0.00000
Si1 0.00288 0.00136 -0.00070
Si2 -0.00294 0.00420 0.00077
Si3 -0.00184 -0.11881 -0.00053
Si4 0.00405 -0.00081 -0.00015
Si5 -0.00235 0.00081 0.00107
Si6 0.00185 0.03419 -0.00185
Ni1 -0.00520 0.00238 -0.00267
Ni2 0.00519 -0.00602 0.00291
Ni3 -0.00007 0.00134 -0.00002
Ni4 -0.00009 0.00705 0.00002
Ni5 0.00449 0.07203 -0.00252
Ni6 -0.00597 -0.00032 0.00365
In1 -0.00165 -0.00053 -0.00576
In2 0.00164 0.00022 0.00575
In3 -0.00470 -0.00128 0.00035
In4 0.00470 0.00419 -0.00032

Si3 moved by 0.00000 -0.01500 0.00000
Si1 0.00299 -0.00111 -0.00088
Si2 -0.00297 -0.00446 0.00087
Si3 -0.00147 0.12022 -0.00040
Si4 0.00405 -0.00058 -0.00012
Si5 -0.00223 0.00112 0.00104
Si6 0.00155 -0.03612 -0.00197
Ni1 -0.00534 -0.00095 -0.00266
Ni2 0.00521 0.00459 0.00278
Ni3 -0.00023 -0.00135 -0.00006
Ni4 -0.00009 -0.00705 0.00002
Ni5 0.00456 -0.07158 -0.00236
Ni6 -0.00602 -0.00013 0.00370
In1 -0.00176 -0.00097 -0.00595
In2 0.00171 0.00128 0.00595
In3 -0.00465 -0.00100 0.00028
In4 0.00468 -0.00191 -0.00025

Si3 moved by -0.00050 0.00000 0.01499
Si1 0.00293 0.00015 -0.00246
Si2 -0.00521 -0.00011 0.01109
Si3 0.00044 0.00064 -0.16565
Si4 0.00563 -0.00072 0.00376
Si5 -0.00366 0.00103 0.00145
Si6 0.02040 -0.00095 0.02028
Ni1 -0.00561 0.00075 -0.00140
Ni2 0.00254 -0.00076 0.07849
Ni3 0.02146 -0.00001 0.01264
Ni4 -0.01033 -0.00002 0.01072
Ni5 -0.02000 0.00025 0.02215
Ni6 -0.00564 -0.00029 0.00334
In1 -0.00255 -0.00074 -0.00577
In2 0.00182 0.00074 0.00551
In3 -0.00459 -0.00118 0.00052
In4 0.00239 0.00122 0.00533

Si3 moved by 0.00050 0.00000 -0.01499
Si1 0.00278 0.00011 0.00086
Si2 -0.00054 -0.00015 -0.00948
Si3 -0.00812 0.00076 0.16827
Si4 0.00257 -0.00068 -0.00403
Si5 -0.00094 0.00089 0.00066
Si6 -0.01631 -0.00098 -0.02265
Ni1 -0.00491 0.00068 -0.00394
Ni2 0.00733 -0.00067 -0.07528
Ni3 -0.02065 0.00001 -0.01259
Ni4 0.01106 0.00002 -0.01091
Ni5 0.03119 0.00020 -0.02929
Ni6 -0.00633 -0.00016 0.00401
In1 -0.00079 -0.00076 -0.00595
In2 0.00153 0.00076 0.00618
In3 -0.00478 -0.00110 0.00010
In4 0.00689 0.00107 -0.00596

Si3 moved by 0.01485 -0.00208 0.00003
Si1 0.01398 -0.00009 -0.00006
Si2 -0.01041 -0.00073 -0.00113
Si3 -0.14837 0.01642 -0.00130
Si4 0.01552 -0.00068 0.00179
Si5 -0.00019 0.00099 0.00069
Si6 0.01558 -0.00556 0.01329
Ni1 -0.00351 0.00047 -0.00329
Ni2 0.01222 0.00011 0.00046
Ni3 0.04252 -0.00012 0.01974
Ni4 0.02281 -0.00097 -0.00931
Ni5 0.03159 -0.00925 -0.02392
Ni6 -0.00693 -0.00022 0.00337
In1 0.00294 -0.00079 -0.00532
In2 0.00327 0.00081 0.00536
In3 -0.00414 -0.00108 0.00088
In4 0.01309 0.00070 -0.00126

Si3 moved by -0.01485 0.00208 -0.00003
Si1 -0.00809 0.00034 -0.00157
Si2 0.00455 0.00047 0.00281
Si3 0.13557 -0.01637 0.00046
Si4 -0.00714 -0.00072 -0.00202
Si5 -0.00448 0.00094 0.00145
Si6 -0.01092 0.00400 -0.01592
Ni1 -0.00698 0.00096 -0.00205
Ni2 -0.00152 -0.00153 0.00508
Ni3 -0.03975 0.00021 -0.01792
Ni4 -0.02081 0.00099 0.00809
Ni5 -0.01987 0.01056 0.01725
Ni6 -0.00501 -0.00023 0.00395
In1 -0.00644 -0.00070 -0.00644
In2 0.00006 0.00070 0.00632
In3 -0.00529 -0.00120 -0.00026
In4 -0.00389 0.00158 0.00078

Si5 moved by 0.00000 0.01500 0.00000
Si1 0.00289 0.00361 -0.00066
Si2 -0.00287 0.00104 0.00062
Si3 -0.00409 0.00054 0.00019
Si4 0.00357 0.03445 -0.00089
Si5 -0.00058 -0.12492 0.00011
Si6 0.00238 -0.00057 -0.00110
Ni1 -0.00679 0.07494 -0.00141
Ni2 0.00533 -0.00080 0.00272
Ni3 -0.00001 -0.00224 -0.00001
Ni4 0.00001 0.00158 0.00002
Ni5 0.00588 0.00014 -0.00368
Ni6 -0.00586 -0.00179 0.00389
In1 -0.00166 0.00079 -0.00567
In2 0.00154 0.00025 0.00573
In3 -0.00445 0.01159 0.00049
In4 0.00471 0.00139 -0.00036

Si5 moved by 0.00000 -0.01500 0.00000
Si1 0.00290 -0.00335 -0.00090
Si2 -0.00293 -0.00130 0.00094
Si3 -0.00410 0.00086 0.00005
Si4 0.00337 -0.03585 -0.00092
Si5 -0.00037 0.12686 -0.00003
Si6 0.00227 -0.00136 -0.00103
Ni1 -0.00653 -0.07351 -0.00126
Ni2 0.00513 -0.00063 0.00262
Ni3 -0.00001 0.00224 0.00005
Ni4 0.00002 -0.00159 0.00001
Ni5 0.00608 0.00031 -0.00367
Ni6 -0.00609 0.00134 0.00377
In1 -0.00173 -0.00229 -0.00600
In2 0.00161 0.00125 0.00602
In3 -0.00431 -0.01388 0.00059
In4 0.00467 0.00090 -0.00026

Si5 moved by -0.00050 0.00000 0.01499
Si1 -0.00575 0.00011 0.00277
Si2 -0.00246 -0.00018 0.00035
Si3 -0.00455 0.00071 0.00055
Si4 0.01803 -0.00064 0.02112
Si5 0.01814 0.00105 -0.15406
Si6 0.00360 -0.00100 -0.00088
Ni1 -0.02919 0.00079 0.02444
Ni2 0.00630 -0.00075 0.00252
Ni3 -0.00177 0.00000 0.00205
Ni4 0.00000 0.00004 0.00130
Ni5 0.00512 0.00027 -0.00351
Ni6 -0.00234 -0.00028 0.08652
In1 -0.00123 -0.00077 -0.00528
In2 -0.01570 0.00071 0.01005
In3 0.00572 -0.00124 0.01206
In4 0.00607 0.00118 0.00003

Si5 moved by 0.00050 0.00000 -0.01499
Si1 0.01136 0.00015 -0.00446
Si2 -0.00333 -0.00008 0.00121
Si3 -0.00364 0.00068 -0.00030
Si4 -0.01047 -0.00076 -0.02155
Si5 -0.02141 0.00089 0.15880
Si6 0.00106 -0.00092 -0.00125
Ni1 0.01805 0.00065 -0.02962
Ni2 0.00420 -0.00069 0.00283
Ni3 0.00167 0.00000 -0.00205
Ni4 0.00003 -0.00004 -0.00128
Ni5 0.00682 0.00018 -0.00384
Ni6 -0.01014 -0.00017 -0.08182
In1 -0.00214 -0.00073 -0.00642
In2 0.01938 0.00079 0.00180
In3 -0.01473 -0.00105 -0.01140
In4 0.00328 0.00111 -0.00065

Si5 moved by 0.01485 -0.00208 0.00003
Si1 0.02452 -0.00040 -0.00673
Si2 -0.00063 -0.00015 0.00033
Si3 -0.00194 0.00067 -0.00116
Si4 0.01738 -0.00526 0.01822
Si5 -0.10692 0.01784 0.01674
Si6 -0.00214 -0.00098 0.00005
Ni1 0.01490 -0.00913 -0.01874
Ni2 0.00770 -0.00072 0.00418
Ni3 -0.00300 0.00025 -0.00054
Ni4 0.00643 -0.00030 -0.00088
Ni5 0.00459 0.00024 -0.00382
Ni6 -0.00391 0.00001 -0.00441
In1 0.00008 -0.00095 -0.00626
In2 0.03477 0.00093 -0.00894
In3 0.00380 -0.00311 0.01202
In4 0.00436 0.00106 -0.00007

Si5 moved by -0.01485 0.00208 -0.00003
Si1 -0.01967 0.00065 0.00565
Si2 -0.00531 -0.00011 0.00118
Si3 -0.00622 0.00075 0.00141
Si4 -0.00912 0.00421 -0.01913
Si5 0.10061 -0.01688 -0.01482
Si6 0.00677 -0.00097 -0.00218
Ni1 -0.02549 0.01136 0.01396
Ni2 0.00275 -0.00071 0.00117
Ni3 0.00293 -0.00025 0.00052
Ni4 -0.00629 0.00029 0.00090
Ni5 0.00736 0.00022 -0.00351
Ni6 -0.00769 -0.00049 0.01215
In1 -0.00339 -0.00054 -0.00543
In2 -0.02917 0.00061 0.01968
In3 -0.01304 0.00065 -0.01103
In4 0.00498 0.00122 -0.00053

Ni1 moved by 0.00000 0.01500 0.00000
Si1 0.00141 0.03739 -0.00067
Si2 -0.00291 0.00089 0.00077
Si3 -0.00408 0.00236 0.00015
Si4 0.00418 -0.00600 0.00002
Si5 -0.00084 0.07519 -0.00027
Si6 0.00230 -0.00104 -0.00108
Ni1 -0.00612 -0.13185 -0.00278
Ni2 0.00534 -0.00108 0.00267
Ni3 0.00007 -0.01020 -0.00001
Ni4 0.00020 -0.01329 0.00007
Ni5 0.00596 0.00080 -0.00370
Ni6 -0.00540 0.05139 0.00484
In1 -0.00167 -0.00052 -0.00586
In2 0.00165 0.00085 0.00590
In3 -0.00476 -0.00604 0.00022
In4 0.00467 0.00114 -0.00028

Ni1 moved by 0.00000 -0.01500 0.00000
Si1 0.00175 -0.03713 -0.00078
Si2 -0.00285 -0.00115 0.00084
Si3 -0.00405 -0.00097 0.00008
Si4 0.00401 0.00461 0.00009
Si5 -0.00096 -0.07326 -0.00041
Si6 0.00233 -0.00088 -0.00102
Ni1 -0.00649 0.13329 -0.00298
Ni2 0.00510 -0.00035 0.00266
Ni3 0.00011 0.01020 -0.00008
Ni4 0.00024 0.01329 0.00017
Ni5 0.00599 -0.00035 -0.00367
Ni6 -0.00521 -0.05184 0.00515
In1 -0.00170 -0.00098 -0.00585
In2 0.00174 0.00065 0.00583
In3 -0.00468 0.00375 0.00030
In4 0.00467 0.00114 -0.00032

Ni1 moved by -0.00050 0.00000 0.01499
Si1 -0.00111 0.00019 0.00183
Si2 -0.00234 -0.00014 0.00068
Si3 -0.00476 0.00069 0.00139
Si4 0.00107 -0.00064 0.07580
Si5 -0.01928 0.00089 0.02826
Si6 0.00375 -0.00092 -0.00119
Ni1 -0.01953 0.00081 -0.16330
Ni2 0.00593 -0.00072 0.00140
Ni3 -0.01338 0.00000 0.00578
Ni4 0.02561 0.00004 0.00636
Ni5 0.00583 0.00018 -0.00394
Ni6 0.00943 -0.00038 0.04495
In1 -0.00202 -0.00074 -0.00527
In2 0.00201 0.00078 0.00505
In3 0.00308 -0.00114 0.00254
In4 0.00570 0.00108 -0.00034

Ni1 moved by 0.00050 0.00000 -0.01499
Si1 0.00709 0.00007 -0.00338
Si2 -0.00360 -0.00012 0.00090
Si3 -0.00339 0.00071 -0.00114
Si4 0.00653 -0.00076 -0.07796
Si5 0.01524 0.00104 -0.02622
Si6 0.00087 -0.00101 -0.00091
Ni1 0.00882 0.00062 0.15947
Ni2 0.00456 -0.00072 0.00393
Ni3 0.01282 -0.00001 -0.00560
Ni4 -0.02593 -0.00004 -0.00625
Ni5 0.00609 0.00027 -0.00343
Ni6 -0.02040 -0.00007 -0.03736
In1 -0.00133 -0.00076 -0.00642
In2 0.00144 0.00072 0.00671
In3 -0.01250 -0.00115 -0.00206
In4 0.00367 0.00121 -0.00027

Ni1 moved by 0.01485 -0.00208 0.00003
Si1 0.02390 -0.00494 0.00149
Si2 -0.00030 -0.00035 0.00029
Si3 -0.00241 0.00054 -0.00017
Si4 0.01105 0.00003 -0.00202
Si5 0.01804 -0.00987 -0.02194
Si6 0.00484 -0.00086 0.00005
Ni1 -0.14055 0.01959 -0.02148
Ni2 -0.00556 -0.00055 0.00298
Ni3 0.01962 0.00140 -0.00755
Ni4 0.04488 0.00183 0.02248
Ni5 0.00657 0.00014 -0.00381
Ni6 -0.01120 -0.00762 0.02134
In1 -0.00411 -0.00079 -0.00558
In2 0.00468 0.00067 0.00479
In3 0.02682 -0.00033 0.00905
In4 0.00373 0.00110 0.00008

Ni1 moved by -0.01485 0.00208 -0.00003
Si1 -0.01910 0.00592 -0.00283
Si2 -0.00574 0.00011 0.00131
Si3 -0.00591 0.00086 0.00042
Si4 -0.00265 -0.00143 0.00191
Si5 -0.02234 0.01099 0.02342
Si6 -0.00014 -0.00108 -0.00219
Ni1 0.13213 -0.01756 0.01650
Ni2 0.01631 -0.00089 0.00236
Ni3 -0.02105 -0.00148 0.00851
Ni4 -0.04730 -0.00195 -0.02396
Ni5 0.00545 0.00031 -0.00364
Ni6 -0.00100 0.00684 -0.01403
In1 0.00060 -0.00071 -0.00608
In2 -0.00109 0.00080 0.00685
In3 -0.03381 -0.00191 -0.00788
In4 0.00565 0.00119 -0.00066

Ni3 moved by 0.00000 0.01500 0.00000
Si1 0.00405 0.07497 -0.00259
Si2 -0.00393 0.07471 0.00247
Si3 -0.00388 0.00204 0.00016
Si4 0.00391 0.00065 -0.00019
Si5 -0.00233 -0.00128 0.00107
Si6 0.00220 -0.00320 -0.00108
Ni1 -0.00535 -0.00948 -0.00266
Ni2 0.00540 -0.01091 0.00267
Ni3 -0.00020 -0.10165 0.00008
Ni4 -0.00004 -0.03099 0.00011
Ni5 0.00605 0.00249 -0.00374
Ni6 -0.00595 0.00204 0.00366
In1 -0.00166 -0.00058 -0.00588
In2 0.00171 0.00092 0.00586
In3 -0.00467 -0.00100 0.00032
In4 0.00470 0.00128 -0.00028

Ni3 moved by -0.00050 0.00000 0.01499
Si1 -0.01016 0.00007 0.02557
Si2 -0.01687 -0.00019 0.02759
Si3 0.01306 0.00072 0.01260
Si4 0.02210 -0.00068 0.01240
Si5 -0.00270 0.00093 0.00315
Si6 0.00181 -0.00100 0.00104
Ni1 -0.01374 0.00075 0.00303
Ni2 -0.00384 -0.00068 0.00863
Ni3 0.02046 0.00011 -0.27634
Ni4 -0.01374 -0.00010 0.18228
Ni5 0.00787 0.00024 -0.00378
Ni6 -0.00418 -0.00021 0.00355
In1 -0.00138 -0.00077 -0.00583
In2 0.00198 0.00073 0.00588
In3 -0.00504 -0.00111 0.00041
In4 0.00436 0.00117 -0.00018

Ni3 moved by 0.01485 -0.00208 0.00003
Si1 0.01632 -0.01059 -0.01730
Si2 0.01052 -0.01016 -0.01529
Si3 0.03570 0.00057 0.02143
Si4 0.04657 -0.00077 0.02314
Si5 -0.00516 0.00127 -0.00074
Si6 -0.00074 -0.00064 -0.00285
Ni1 0.01577 0.00215 -0.01553
Ni2 0.02491 0.00065 -0.00906
Ni3 -0.13060 0.01389 0.01524
Ni4 -0.02996 0.00434 -0.00055
Ni5 0.01391 -0.00008 -0.00378
Ni6 0.00187 -0.00054 0.00352
In1 -0.00129 -0.00075 -0.00624
In2 0.00206 0.00075 0.00551
In3 -0.00464 -0.00118 0.00153
In4 0.00474 0.00110 0.00096

Ni4 moved by 0.00000 0.01500 0.00000
Si1 0.00356 0.04811 0.00044
Si2 -0.00353 0.04785 -0.00054
Si3 -0.00396 0.00774 0.00011
Si4 0.00395 0.00635 -0.00016
Si5 -0.00246 0.00255 0.00112
Si6 0.00231 0.00062 -0.00104
Ni1 -0.00539 -0.01257 -0.00268
Ni2 0.00548 -0.01400 0.00276
Ni3 0.00004 -0.03099 -0.00007
Ni4 0.00002 -0.05507 0.00005
Ni5 0.00595 0.00005 -0.00360
Ni6 -0.00592 -0.00040 0.00363
In1 -0.00171 -0.00037 -0.00584
In2 0.00170 0.00114 0.00583
In3 -0.00468 -0.00164 0.00032
In4 0.00465 0.00064 -0.00033

Ni4 moved by -0.00050 0.00000 0.01499
Si1 0.00978 0.00009 0.02303
Si2 0.00316 -0.00017 0.02381
Si3 -0.01402 0.00070 0.01109
Si4 -0.00504 -0.00070 0.01062
Si5 -0.00348 0.00097 0.00230
Si6 0.00126 -0.00096 0.00020
Ni1 0.01690 0.00067 0.00351
Ni2 0.02679 -0.00076 0.00884
Ni3 0.00006 0.00009 0.18274
Ni4 -0.03243 0.00007 -0.27129
Ni5 0.00462 0.00023 -0.00108
Ni6 -0.00730 -0.00022 0.00625
In1 -0.00130 -0.00073 -0.00578
In2 0.00211 0.00077 0.00589
In3 -0.00523 -0.00117 0.00025
In4 0.00413 0.00112 -0.00039

Ni4 moved by 0.01485 -0.00208 0.00003
Si1 0.01520 -0.00669 0.00729
Si2 0.00935 -0.00651 0.00849
Si3 0.01675 -0.00027 -0.00904
Si4 0.02689 -0.00168 -0.01067
Si5 0.00395 0.00074 0.00127
Si6 0.00879 -0.00119 -0.00089
Ni1 0.04205 0.00260 0.02530
Ni2 0.05010 0.00106 0.02890
Ni3 -0.02995 0.00426 -0.01418
Ni4 -0.14831 0.00764 -0.03772
Ni5 0.00897 0.00024 -0.00202
Ni6 -0.00289 -0.00023 0.00531
In1 -0.00076 -0.00078 -0.00522
In2 0.00272 0.00072 0.00641
In3 -0.00608 -0.00110 -0.00128
In4 0.00323 0.00119 -0.00194

Ni5 moved by 0.00000 0.01500 0.00000
Si1 0.00284 0.00072 -0.00072
Si2 -0.00289 0.00149 0.00081
Si3 -0.00257 0.07251 -0.00128
Si4 0.00408 -0.00079 -0.00019
Si5 -0.00231 0.00088 0.00110
Si6 0.00242 -0.00253 -0.00094
Ni1 -0.00524 0.00130 -0.00269
Ni2 0.00578 0.05090 0.00380
Ni3 -0.00003 0.00226 0.00002
Ni4 0.00000 -0.00018 0.00002
Ni5 0.00431 -0.14048 -0.00376
Ni6 -0.00586 -0.00099 0.00365
In1 -0.00171 -0.00195 -0.00579
In2 0.00168 -0.00037 0.00579
In3 -0.00467 -0.00091 0.00032
In4 0.00417 0.01815 -0.00013

Ni5 moved by 0.00000 -0.01500 0.00000
Si1 0.00298 -0.00046 -0.00088
Si2 -0.00293 -0.00174 0.00094
Si3 -0.00269 -0.07111 -0.00133
Si4 0.00409 -0.00060 -0.00007
Si5 -0.00231 0.00105 0.00100
Si6 0.00235 0.00060 -0.00085
Ni1 -0.00523 0.00014 -0.00261
Ni2 0.00591 -0.05233 0.00412
Ni3 -0.00003 -0.00226 -0.00001
Ni4 0.00004 0.00018 0.00001
Ni5 0.00439 0.14092 -0.00422
Ni6 -0.00609 0.00054 0.00370
In1 -0.00168 0.00045 -0.00594
In2 0.00167 0.00187 0.00590
In3 -0.00471 -0.00138 0.00030
In4 0.00425 -0.01586 -0.00008

Ni5 moved by -0.00050 0.00000 0.01499
Si1 0.00346 0.00013 -0.00009
Si2 -0.00083 -0.00011 -0.00135
Si3 -0.02535 0.00062 0.02580
Si4 0.00382 -0.00072 -0.00048
Si5 -0.00242 0.00096 0.00125
Si6 -0.00651 -0.00092 0.08140
Ni1 -0.00534 0.00071 -0.00291
Ni2 0.02363 -0.00087 0.04398
Ni3 -0.00041 -0.00004 -0.00020
Ni4 0.00158 0.00001 0.00268
Ni5 0.01923 0.00046 -0.15138
Ni6 -0.00515 -0.00025 0.00385
In1 0.00143 -0.00073 -0.00420
In2 0.00157 0.00073 0.00500
In3 -0.00475 -0.00114 -0.00001
In4 -0.00394 0.00117 -0.00335

Ni5 moved by 0.00050 0.00000 -0.01499
Si1 0.00234 0.00013 -0.00150
Si2 -0.00463 -0.00015 0.00317
Si3 0.01807 0.00078 -0.02591
Si4 0.00435 -0.00067 0.00023
Si5 -0.00220 0.00096 0.00088
Si6 0.01070 -0.00101 -0.08611
Ni1 -0.00513 0.00073 -0.00242
Ni2 -0.01218 -0.00057 -0.03853
Ni3 0.00039 0.00004 0.00018
Ni4 -0.00152 -0.00002 -0.00268
Ni5 -0.00884 -0.00001 0.14663
Ni6 -0.00680 -0.00020 0.00350
In1 -0.00496 -0.00077 -0.00750
In2 0.00181 0.00078 0.00673
In3 -0.00460 -0.00114 0.00061
In4 0.01320 0.00112 0.00271

Ni5 moved by 0.01485 -0.00208 0.00003
Si1 0.00427 0.00009 -0.00160
Si2 0.00208 -0.00039 -0.00041
Si3 0.02173 -0.00974 -0.02480
Si4 0.00311 -0.00066 0.00019
Si5 -0.00367 0.00087 0.00014
Si6 0.00435 -0.00063 0.00313
Ni1 -0.00463 0.00062 -0.00276
Ni2 0.00006 -0.00813 0.01741
Ni3 0.00789 -0.00026 0.00209
Ni4 0.00309 0.00004 -0.00129
Ni5 -0.04586 0.02016 0.00807
Ni6 -0.00670 -0.00001 0.00447
In1 0.00235 -0.00064 -0.00602
In2 -0.00308 0.00096 0.00881
In3 -0.00670 -0.00112 -0.00121
In4 0.02173 -0.00116 -0.00622

Ni5 moved by -0.01485 0.00208 -0.00003
Si1 0.00161 0.00018 -0.00005
Si2 -0.00677 0.00015 0.00285
Si3 -0.02972 0.01025 0.02410
Si4 0.00503 -0.00073 -0.00045
Si5 -0.00089 0.00106 0.00194
Si6 0.00061 -0.00129 -0.00512
Ni1 -0.00575 0.00081 -0.00255
Ni2 0.01025 0.00640 -0.01204
Ni3 -0.00790 0.00026 -0.00208
Ni4 -0.00301 -0.00005 0.00116
Ni5 0.05718 -0.01881 -0.01556
Ni6 -0.00529 -0.00045 0.00288
In1 -0.00623 -0.00087 -0.00582
In2 0.00652 0.00053 0.00291
In3 -0.00263 -0.00117 0.00187
In4 -0.01303 0.00373 0.00595

In1 moved by 0.00000 0.01500 0.00000
Si1 0.00282 0.00056 -0.00075
Si2 -0.00285 0.00044 0.00076
Si3 -0.00409 0.00092 0.00014
Si4 0.00407 -0.00123 -0.00013
Si5 -0.00232 0.00250 0.00104
Si6 0.00226 -0.00147 -0.00107
Ni1 -0.00523 0.00095 -0.00266
Ni2 0.00521 -0.00062 0.00269
Ni3 0.00003 0.00017 -0.00001
Ni4 0.00002 0.00038 0.00002
Ni5 0.00592 -0.00098 -0.00367
Ni6 -0.00591 -0.00134 0.00365
In1 -0.00186 -0.02871 -0.00621
In2 0.00166 0.01013 0.00579
In3 -0.00465 -0.00463 0.00032
In4 0.00493 0.02294 0.00009

In1 moved by 0.00000 -0.01500 0.00000
Si1 0.00301 -0.00030 -0.00082
Si2 -0.00299 -0.00070 0.00080
Si3 -0.00406 0.00048 0.00013
Si4 0.00411 -0.00017 -0.00012
Si5 -0.00233 -0.00057 0.00108
Si6 0.00208 -0.00046 -0.00100
Ni1 -0.00522 0.00049 -0.00267
Ni2 0.00531 -0.00082 0.00263
Ni3 -0.00002 -0.00017 0.00002
Ni4 -0.00002 -0.00038 -0.00002
Ni5 0.00603 0.00143 -0.00371
Ni6 -0.00603 0.00089 0.00370
In1 -0.00153 0.02721 -0.00599
In2 0.00120 -0.00863 0.00564
In3 -0.00455 0.00235 0.00027
In4 0.00502 -0.02065 0.00005

In1 moved by -0.00050 0.00000 0.01499
Si1 0.00308 0.00013 -0.00049
Si2 -0.00323 -0.00017 0.00120
Si3 -0.00366 0.00079 0.00027
Si4 0.00355 -0.00080 -0.00049
Si5 -0.00279 0.00114 0.00160
Si6 -0.01306 -0.00112 0.00323
Ni1 -0.00491 0.00071 -0.00207
Ni2 0.00410 -0.00068 0.00181
Ni3 -0.00038 -0.00001 0.00000
Ni4 0.00056 -0.00001 0.00006
Ni5 0.00577 0.00030 -0.00216
Ni6 -0.00285 -0.00028 0.00292
In1 0.00319 -0.00085 -0.06656
In2 0.01224 0.00081 0.01518
In3 -0.01258 -0.00119 -0.00057
In4 0.01097 0.00121 0.04608

In1 moved by 0.00050 0.00000 -0.01499
Si1 0.00275 0.00013 -0.00105
Si2 -0.00260 -0.00010 0.00035
Si3 -0.00449 0.00061 0.00000
Si4 0.00465 -0.00060 0.00023
Si5 -0.00188 0.00081 0.00053
Si6 0.01802 -0.00082 -0.00515
Ni1 -0.00556 0.00072 -0.00327
Ni2 0.00636 -0.00075 0.00356
Ni3 0.00038 0.00001 0.00000
Ni4 -0.00057 0.00000 -0.00007
Ni5 0.00625 0.00015 -0.00523
Ni6 -0.00912 -0.00017 0.00444
In1 -0.00745 -0.00064 0.05415
In2 -0.00919 0.00068 -0.00343
In3 0.00309 -0.00110 0.00108
In4 -0.00067 0.00107 -0.04615

In1 moved by 0.01485 -0.00208 0.00003
Si1 0.00216 0.00009 -0.00135
Si2 -0.00221 -0.00022 0.00083
Si3 0.00065 0.00072 -0.00059
Si4 0.00570 -0.00066 0.00006
Si5 -0.00065 0.00079 0.00157
Si6 0.03528 -0.00090 -0.01785
Ni1 -0.00757 0.00070 -0.00308
Ni2 0.00813 -0.00078 0.00303
Ni3 0.00038 0.00000 0.00031
Ni4 0.00100 -0.00006 0.00044
Ni5 0.01049 0.00038 -0.00023
Ni6 -0.01075 -0.00006 0.00341
In1 -0.07980 0.00296 -0.00295
In2 0.01274 -0.00027 0.01667
In3 0.02207 -0.00080 -0.01060
In4 0.00239 -0.00190 0.01033

In1 moved by -0.01485 0.00208 -0.00003
Si1 0.00367 0.00017 -0.00021
Si2 -0.00360 -0.00004 0.00075
Si3 -0.00875 0.00068 0.00085
Si4 0.00249 -0.00073 -0.00033
Si5 -0.00413 0.00115 0.00055
Si6 -0.02864 -0.00098 0.01476
Ni1 -0.00287 0.00073 -0.00225
Ni2 0.00237 -0.00067 0.00229
Ni3 -0.00039 0.00000 -0.00032
Ni4 -0.00095 0.00006 -0.00042
Ni5 0.00191 0.00007 -0.00685
Ni6 -0.00115 -0.00039 0.00397
In1 0.07570 -0.00445 -0.00808
In2 -0.00956 0.00188 -0.00534
In3 -0.03278 -0.00153 0.01169
In4 0.00669 0.00405 -0.01107

In3 moved by 0.00000 0.01500 0.00000
Si1 0.00289 0.00027 -0.00085
Si2 -0.00287 0.00002 0.00084
Si3 -0.00405 0.00056 0.00008
Si4 0.00412 0.00235 -0.00002
Si5 -0.00272 0.01370 0.00073
Si6 0.00224 -0.00072 -0.00102
Ni1 -0.00507 -0.00418 -0.00263
Ni2 0.00519 -0.00072 0.00260
Ni3 -0.00002 0.00014 0.00003
Ni4 -0.00003 -0.00050 -0.00003
Ni5 0.00604 0.00046 -0.00367
Ni6 -0.00660 0.01678 0.00390
In1 -0.00189 -0.00424 -0.00588
In2 0.00200 0.02255 0.00631
In3 -0.00395 -0.04855 -0.00011
In4 0.00471 0.00209 -0.00027

In3 moved by 0.00000 -0.01500 0.00000
Si1 0.00291 -0.00001 -0.00075
Si2 -0.00295 -0.00028 0.00075
Si3 -0.00413 0.00084 0.00016
Si4 0.00416 -0.00375 -0.00017
Si5 -0.00251 -0.01177 0.00093
Si6 0.00234 -0.00121 -0.00109
Ni1 -0.00528 0.00561 -0.00265
Ni2 0.00529 -0.00072 0.00273
Ni3 0.00002 -0.00014 -0.00003
Ni4 0.00002 0.00050 0.00002
Ni5 0.00592 -0.00001 -0.00368
Ni6 -0.00643 -0.01723 0.00385
In1 -0.00165 0.00274 -0.00579
In2 0.00190 -0.02104 0.00616
In3 -0.00429 0.04627 -0.00012
In4 0.00467 0.00020 -0.00034

In3 moved by -0.00050 0.00000 0.01499
Si1 0.00242 0.00016 -0.00156
Si2 -0.00366 -0.00014 0.00065
Si3 -0.00353 0.00074 0.00035
Si4 0.00272 -0.00074 0.00553
Si5 0.00885 0.00092 0.01276
Si6 0.00253 -0.00101 -0.00076
Ni1 0.00227 0.00068 -0.00032
Ni2 0.00565 -0.00070 0.00261
Ni3 0.00126 0.00002 0.00018
Ni4 -0.00157 0.00000 -0.00011
Ni5 0.00452 0.00023 -0.00403
Ni6 -0.01273 -0.00025 0.00061
In1 -0.01378 -0.00073 -0.00674
In2 0.01283 0.00078 0.05237
In3 -0.01348 -0.00115 -0.06135
In4 0.00570 0.00117 -0.00019

In3 moved by 0.00050 0.00000 -0.01499
Si1 0.00339 0.00009 0.00001
Si2 -0.00217 -0.00012 0.00090
Si3 -0.00466 0.00066 -0.00010
Si4 0.00538 -0.00066 -0.00582
Si5 -0.01379 0.00101 -0.01076
Si6 0.00206 -0.00092 -0.00136
Ni1 -0.01273 0.00075 -0.00490
Ni2 0.00482 -0.00074 0.00271
Ni3 -0.00126 -0.00002 -0.00016
Ni4 0.00158 0.00000 0.00009
Ni5 0.00748 0.00022 -0.00332
Ni6 0.00071 -0.00020 0.00655
In1 0.01054 -0.00077 -0.00480
In2 -0.00871 0.00073 -0.04019
In3 0.00368 -0.00115 0.06158
In4 0.00365 0.00111 -0.00044

In3 moved by 0.01485 -0.00208 0.00003
Si1 0.00542 0.00008 0.00034
Si2 -0.00164 -0.00009 0.00061
Si3 -0.00353 0.00069 0.00023
Si4 0.01249 -0.00110 -0.00203
Si5 0.00604 -0.00079 0.01134
Si6 0.00197 -0.00098 0.00032
Ni1 0.02386 0.00134 0.00572
Ni2 0.00433 -0.00072 0.00365
Ni3 0.00005 -0.00001 -0.00033
Ni4 -0.00143 0.00005 -0.00059
Ni5 0.00393 0.00021 -0.00382
Ni6 0.01105 -0.00248 -0.00404
In1 0.02642 -0.00029 -0.01298
In2 -0.00060 -0.00238 0.01164
In3 -0.09500 0.00545 -0.01082
In4 0.00665 0.00103 0.00079

In3 moved by -0.01485 0.00208 -0.00003
Si1 0.00035 0.00018 -0.00193
Si2 -0.00423 -0.00016 0.00097
Si3 -0.00466 0.00070 0.00000
Si4 -0.00451 -0.00028 0.00186
Si5 -0.01082 0.00288 -0.00958
Si6 0.00258 -0.00095 -0.00242
Ni1 -0.03673 0.00005 -0.01176
Ni2 0.00624 -0.00071 0.00168
Ni3 -0.00008 0.00001 0.00034
Ni4 0.00143 -0.00005 0.00058
Ni5 0.00802 0.00023 -0.00354
Ni6 -0.02373 0.00232 0.01180
In1 -0.02843 -0.00117 0.00072
In2 0.00370 0.00375 0.00007
In3 0.08804 -0.00804 0.01257
In4 0.00282 0.00125 -0.00136
```

### The modes' shifts

Each relaxed mode's eigenvector was applied to the two cells' dynamical matrices, which gives its frequency in each to first order and keeps the modes paired. The bulk modulus from the two cells is 2.2422/0.02400 = 93.4 GPa. For the highest mode the slope is (393.83 − 382.35)/2.2422 = 5.12 cm⁻¹ per GPa, and its Grüneisen parameter, the modulus times the slope over the frequency, is 93.4 × 5.12/388.1 = 1.23. An error bar is half the difference between the slopes from squeezing and from stretching, so it holds both the noise and the curvature.

| cm⁻¹ | Symmetry | Squeezed | Stretched | Slope (cm⁻¹ per GPa) | Grüneisen parameter | Kinetic energy and motion |
| --- | --- | --- | --- | --- | --- | --- |
| 41.22 | Ag | 44.19 | 39.12 | 2.26 ± 0.28 | 5.12 | In 78%, Ni 15% |
| 47.27 | Ag | 50.45 | 44.54 | 2.64 ± 0.08 | 5.21 | In 91% |
| 49.93 | Au | 53.43 | 46.81 | 2.95 ± 0.02 | 5.52 | In 54%, Ni 33% |
| 50.99 | Au | 52.76 | 49.18 | 1.60 ± 0.10 | 2.93 | In 62%, Ni 27% |
| 73.18 | Ag | 76.49 | 70.68 | 2.59 ± 0.24 | 3.31 | Ni 49%, In 38% |
| 78.87 | Ag | 81.76 | 76.21 | 2.48 ± 0.02 | 2.94 | Ni 42%, In 41%, Si 17% |
| 83.78 | Au | 85.10 | 82.62 | 1.11 ± 0.02 | 1.23 | Ni 54%, In 36% |
| 93.26 | Ag | 96.50 | 90.10 | 2.85 ± 0.11 | 2.86 | In 64%, Ni 28% |
| 99.21 | Ag | 104.72 | 95.94 | 3.92 ± 0.81 | 3.69 | Ni 56%, In 37% |
| 99.96 | Au | 102.75 | 98.20 | 2.03 ± 0.36 | 1.89 | Ni 63%, In 22%, Si 16% |
| 106.38 | Au | 109.84 | 103.16 | 2.98 ± 0.05 | 2.62 | In 50%, Ni 45% |
| 113.65 | Ag | 118.45 | 109.18 | 4.13 ± 0.07 | 3.40 | In 80%, Ni 16% |
| 114.22 | Au | 116.95 | 111.65 | 2.36 ± 0.05 | 1.93 | In 66%, Ni 25% |
| 119.45 | Au | 122.86 | 116.09 | 3.02 ± 0.14 | 2.36 | Ni 89% |
| 119.99 | Au | 123.28 | 116.98 | 2.81 ± 0.03 | 2.19 | Ni 56%, In 29% |
| 134.62 | Ag | 138.86 | 130.57 | 3.70 ± 0.11 | 2.57 | In 58%, Ni 33% |
| 135.77 | Au | 140.58 | 131.36 | 4.11 ± 0.04 | 2.83 | Ni 49%, In 44% |
| 142.32 | Au | 147.48 | 137.36 | 4.51 ± 0.15 | 2.96 | In 71%, Ni 21% |
| 149.87 | Ag | 156.86 | 143.58 | 5.92 ± 0.02 | 3.69 | In 81%, Ni 16% |
| 154.23 | Au | 157.21 | 151.35 | 2.61 ± 0.09 | 1.58 | Ni 67%, Si 19% |
| 187.36 | Ag | 192.65 | 182.65 | 4.46 ± 0.04 | 2.23 | Ni 49%, Si 28%, In 23% |
| 197.09 | Ag | 199.19 | 195.09 | 1.82 ± 0.05 | 0.86 | Ni 75%, Si 24% |
| 199.89 | Au | 201.92 | 197.94 | 1.78 ± 0.06 | 0.83 | Ni 76%, Si 23% |
| 215.22 | Au | 216.72 | 213.74 | 1.33 ± 0.06 | 0.58 | Ni 83%, Si 17% |
| 215.66 | Ag | 217.22 | 214.52 | 1.21 ± 0.13 | 0.52 | Si 63%, Ni 37%; stretches Ni–Si |
| 231.78 | Au | 234.93 | 228.68 | 2.79 ± 0.13 | 1.12 | Si 54%, Ni 45%; stretches Ni–Si |
| 238.43 | Ag | 241.84 | 235.24 | 2.94 ± 0.05 | 1.15 | Ni 79%, Si 20% |
| 249.47 | Ag | 253.89 | 245.36 | 3.80 ± 0.05 | 1.42 | Si 86% |
| 251.93 | Au | 255.28 | 248.58 | 2.99 ± 0.15 | 1.11 | Si 58%, Ni 40% |
| 260.03 | Au | 263.53 | 256.60 | 3.09 ± 0.13 | 1.11 | Si 59%, Ni 40% |
| 277.15 | Ag | 279.24 | 275.10 | 1.85 ± 0.08 | 0.62 | Si 72%, Ni 28%; stretches Ni–Si |
| 278.62 | Au | 280.74 | 276.56 | 1.86 ± 0.07 | 0.63 | Si 72%, Ni 28%; stretches Ni–Si |
| 287.16 | Au | 291.58 | 282.76 | 3.93 ± 0.19 | 1.28 | Si 58%, Ni 41% |
| 288.33 | Ag | 292.88 | 283.91 | 4.00 ± 0.15 | 1.30 | Si 95%; stretches Ni–Si |
| 330.98 | Au | 335.75 | 326.28 | 4.23 ± 0.19 | 1.19 | Si 69%, Ni 31%; stretches Ni–Si |
| 331.90 | Ag | 336.90 | 327.78 | 4.07 ± 0.20 | 1.14 | Si 97%; stretches Ni–Si |
| 349.64 | Au | 353.98 | 345.34 | 3.86 ± 0.18 | 1.03 | Si 79%, Ni 21%; stretches Ni–Si |
| 349.92 | Ag | 354.22 | 345.62 | 3.84 ± 0.20 | 1.02 | Si 82%, Ni 18%; stretches Ni–Si |
| 362.99 | Au | 368.46 | 357.54 | 4.87 ± 0.24 | 1.25 | Si 74%, Ni 26%; stretches Ni–Si |
| 364.22 | Ag | 369.07 | 359.39 | 4.31 ± 0.21 | 1.11 | Si 79%, Ni 21%; stretches Ni–Si |
| 368.04 | Au | 371.72 | 364.34 | 3.29 ± 0.18 | 0.83 | Si 78%, Ni 22%; stretches Ni–Si |
| 369.54 | Ag | 373.93 | 365.08 | 3.95 ± 0.23 | 1.00 | Si 88%; stretches Ni–Si |
| 380.71 | Ag | 385.76 | 375.69 | 4.49 ± 0.22 | 1.10 | Si 95%; stretches Ni–Si |
| 386.63 | Au | 390.41 | 382.84 | 3.38 ± 0.18 | 0.82 | Ni 88% |
| 388.08 | Au | 393.83 | 382.35 | 5.12 ± 0.25 | 1.23 | Si 75%, Ni 25%; stretches Ni–Si |

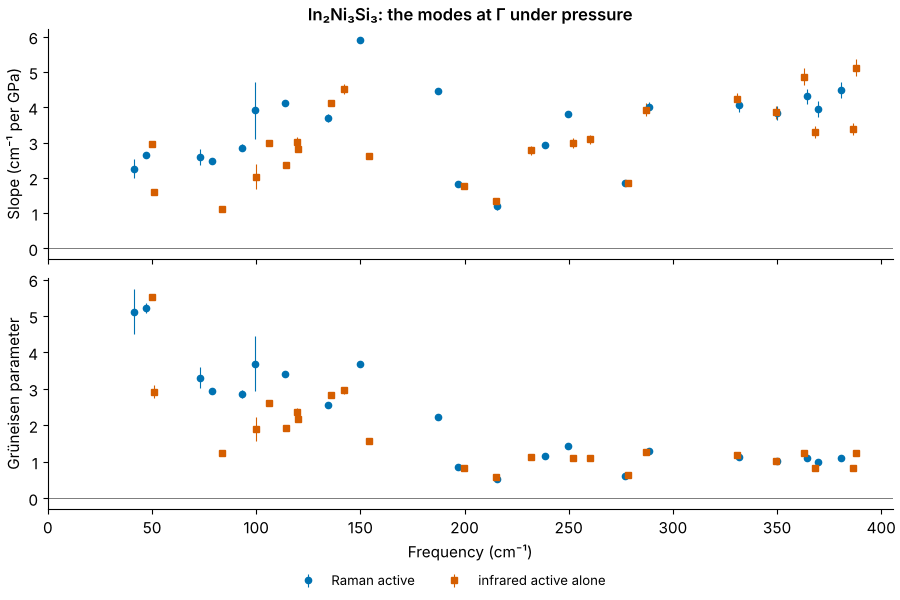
The slope with pressure (top) and the Grüneisen parameter (bottom) of each mode at Γ of polymorph S5 of In2Ni3Si3. An error bar is half the difference between the slopes from squeezing and from stretching.

The error bars are numerical, and rounded up. They leave out the functional's own error, which is usually the larger, and all effects of temperature.


```
Our DFT code, r²SCAN+rVV10, the stress and forces of a strained cell: 16 atoms (P-1 at rest), 11×8×3 k-points, 500 eV, 8 s (median of 12 runs) on one NVIDIA H100 GPU
Our DFT code, r²SCAN+rVV10, the forces in the squeezed cell: 16 atoms (P-1 at rest), 10×8×3 k-points, 500 eV, 4 s (median of 49 runs) on one NVIDIA H100 GPU
Our DFT code, r²SCAN+rVV10, the forces in the stretched cell: 16 atoms (P-1 at rest), 10×8×3 k-points, 500 eV, 4 s (median of 49 runs) on one NVIDIA H100 GPU
```

## Thermal expansion and heat capacity of polymorph S5

The phonons here are calculated in the learned interatomic potential that was used for the structure search.

A harmonic crystal doesn't expand. A real one does because its frequencies change with strain, so that straining it can lower the phonons' free energy at the cost of some elastic energy. Two routes are taken. The first expands to first order about the static structure, which gives every direction. The second finds the least of the free energy over several volumes, which also gives the bulk modulus against temperature, but it keeps the static shape of the cell at each volume. Neither includes the change of frequency that the phonons' own amplitudes bring.

### Polymorph S5

The structure (C2/m, 16 atoms) was taken from DFT and relaxed again in the learned potential, since phonons need a structure at rest in the forces that are used. Its volume went from 15.047 to 14.983 Å³ per atom, a change of −0.4%, and the furthest that an atom moved within the cell was 0.077 Å. The conventional cell is then a = 26.655, b = 3.772 and c = 4.771 Å, with α = 90.0°, β = 92.1° and γ = 90.0°.

The force constants come from moving each of the 16 atoms of the primitive cell by ±0.02 Å along three axes, in a supercell of 2768 atoms whose shortest repeat is 36.9 Å. On a mesh of 16×14×4 wave vectors, which avoids Γ, the frequencies reach 12.99 THz and average 6.08 THz. The lowest is 0.34 THz, so none is imaginary.

The mesh's modes are spread as follows, per atom of the crystal. Each mode is divided among the elements by their shares of its kinetic energy.

| Frequency (THz) | All | Si | Ni | In |
| --- | --- | --- | --- | --- |
| 0.00 to 0.43 | 0.0011 | 0.0002 | 0.0004 | 0.0006 |
| 0.43 to 0.87 | 0.0166 | 0.0010 | 0.0022 | 0.0134 |
| 0.87 to 1.30 | 0.0725 | 0.0020 | 0.0052 | 0.0654 |
| 1.30 to 1.73 | 0.1350 | 0.0058 | 0.0313 | 0.0980 |
| 1.73 to 2.16 | 0.1230 | 0.0071 | 0.0390 | 0.0770 |
| 2.16 to 2.60 | 0.1233 | 0.0106 | 0.0411 | 0.0716 |
| 2.60 to 3.03 | 0.1388 | 0.0140 | 0.0451 | 0.0797 |
| 3.03 to 3.46 | 0.1737 | 0.0169 | 0.0658 | 0.0910 |
| 3.46 to 3.90 | 0.2051 | 0.0197 | 0.1038 | 0.0815 |
| 3.90 to 4.33 | 0.1712 | 0.0146 | 0.0721 | 0.0845 |
| 4.33 to 4.76 | 0.1518 | 0.0165 | 0.0762 | 0.0590 |
| 4.76 to 5.20 | 0.0801 | 0.0168 | 0.0562 | 0.0071 |
| 5.20 to 5.63 | 0.0891 | 0.0233 | 0.0626 | 0.0032 |
| 5.63 to 6.06 | 0.1041 | 0.0329 | 0.0683 | 0.0029 |
| 6.06 to 6.49 | 0.0924 | 0.0291 | 0.0602 | 0.0030 |
| 6.49 to 6.93 | 0.1207 | 0.0563 | 0.0607 | 0.0036 |
| 6.93 to 7.36 | 0.1349 | 0.0702 | 0.0616 | 0.0030 |
| 7.36 to 7.79 | 0.1133 | 0.0677 | 0.0435 | 0.0021 |
| 7.79 to 8.23 | 0.0598 | 0.0322 | 0.0271 | 0.0005 |
| 8.23 to 8.66 | 0.1355 | 0.0893 | 0.0454 | 0.0008 |
| 8.66 to 9.09 | 0.0678 | 0.0520 | 0.0156 | 0.0002 |
| 9.09 to 9.53 | 0.0477 | 0.0337 | 0.0138 | 0.0002 |
| 9.53 to 9.96 | 0.1272 | 0.1003 | 0.0264 | 0.0005 |
| 9.96 to 10.39 | 0.1201 | 0.0934 | 0.0264 | 0.0003 |
| 10.39 to 10.82 | 0.0451 | 0.0340 | 0.0109 | 0.0002 |
| 10.82 to 11.26 | 0.2189 | 0.1846 | 0.0337 | 0.0006 |
| 11.26 to 11.69 | 0.0167 | 0.0127 | 0.0041 | 0.0000 |
| 11.69 to 12.12 | 0.0508 | 0.0404 | 0.0103 | 0.0000 |
| 12.12 to 12.56 | 0.0480 | 0.0391 | 0.0089 | 0.0000 |
| 12.56 to 12.99 | 0.0156 | 0.0086 | 0.0070 | 0.0000 |

#### Heat capacity and entropy

With x = hν/kT, a mode adds k·x²eˣ/(eˣ − 1)² to the heat capacity, k[x/(eˣ − 1) − ln(1 − e⁻ˣ)] to the entropy, and hν/2 + kT ln(1 − e⁻ˣ) to the free energy. These are averaged over the mesh, and given per atom. The mean square frequency is 47.38 THz², which corresponds to a Debye temperature of (h/k)·√(5⟨ν²⟩/3) = 426 K.

| T (K) | Free energy (meV) | Energy (meV) | Entropy (k) | Cv (k) | Cv (J/(g K)) |
| --- | --- | --- | --- | --- | --- |
| 0 | 37.70 | 37.70 | 0.0000 | 0.0000 | 0.0000 |
| 30 | 37.58 | 38.00 | 0.1608 | 0.3556 | 0.0483 |
| 40 | 37.39 | 38.40 | 0.2922 | 0.5684 | 0.0772 |
| 50 | 37.07 | 38.98 | 0.4417 | 0.7782 | 0.1056 |
| 75 | 35.69 | 41.18 | 0.8495 | 1.2519 | 0.1699 |
| 100 | 33.41 | 44.31 | 1.2647 | 1.6381 | 0.2224 |
| 125 | 30.25 | 48.17 | 1.6639 | 1.9368 | 0.2629 |
| 150 | 26.26 | 52.60 | 2.0379 | 2.1613 | 0.2934 |
| 200 | 16.01 | 62.60 | 2.7038 | 2.4545 | 0.3332 |
| 250 | 3.10 | 73.58 | 3.2713 | 2.6237 | 0.3562 |
| 300 | −12.07 | 85.12 | 3.7595 | 2.7272 | 0.3702 |
| 350 | −29.21 | 97.02 | 4.1853 | 2.7941 | 0.3793 |
| 400 | −48.07 | 109.17 | 4.5616 | 2.8395 | 0.3855 |
| 450 | −68.46 | 121.47 | 4.8980 | 2.8716 | 0.3898 |
| 500 | −90.23 | 133.90 | 5.2018 | 2.8951 | 0.3930 |
| 600 | −137.40 | 158.99 | 5.7326 | 2.9263 | 0.3973 |
| 700 | −188.80 | 184.30 | 6.1853 | 2.9454 | 0.3999 |
| 800 | −243.84 | 209.74 | 6.5794 | 2.9580 | 0.4016 |
| 900 | −302.07 | 235.27 | 6.9284 | 2.9667 | 0.4027 |
| 1000 | −363.14 | 260.86 | 7.2413 | 2.9730 | 0.4036 |

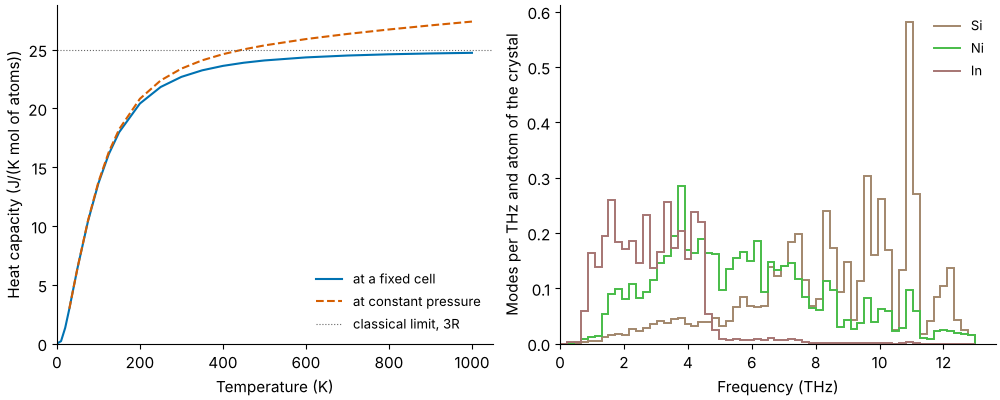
The lattice's heat capacity in S5 (left), and the density of the phonons from which it comes, divided among the elements by their shares of each mode's kinetic energy (right).

#### Stiffness

The cell was strained by ±0.6% in each of the six Voigt directions, with shears as engineering strains, and its atoms were relaxed each time. x, y and z are the Cartesian axes in which the conventional cell's unit vectors are a = (1.000, 0.000, 0.001), b = (0.000, 1.000, 0.000), c = (−0.037, 0.000, 0.999). Stresses are in GPa, and positive in tension.

| Strain | xx | yy | zz | yz | xz | xy | Energy (meV/atom) | Largest shift (Å) |
| --- | --- | --- | --- | --- | --- | --- | --- | --- |
| +xx | 0.770 | 0.359 | 0.383 | 0.000 | −0.046 | 0.000 | 0.221 | 0.018 |
| −xx | −0.878 | −0.395 | −0.407 | 0.000 | 0.062 | 0.000 | 0.241 | 0.016 |
| +yy | 0.363 | 1.172 | 0.525 | 0.000 | 0.020 | 0.000 | 0.331 | 0.013 |
| −yy | −0.391 | −1.218 | −0.551 | 0.000 | −0.023 | 0.000 | 0.340 | 0.013 |
| +zz | 0.384 | 0.530 | 1.277 | 0.000 | −0.054 | 0.000 | 0.363 | 0.012 |
| −zz | −0.405 | −0.546 | −1.379 | 0.000 | 0.054 | 0.000 | 0.382 | 0.012 |
| +yz | −0.002 | −0.009 | −0.002 | 0.416 | 0.000 | 0.038 | 0.117 | 0.010 |
| −yz | −0.002 | −0.009 | −0.002 | −0.416 | 0.000 | −0.038 | 0.117 | 0.010 |
| +xz | −0.062 | 0.019 | −0.056 | 0.000 | 0.202 | 0.000 | 0.057 | 0.012 |
| −xz | 0.045 | −0.023 | 0.052 | 0.000 | −0.203 | 0.000 | 0.057 | 0.012 |
| +xy | −0.015 | −0.004 | 0.002 | 0.038 | 0.000 | 0.166 | 0.047 | 0.017 |
| −xy | −0.015 | −0.004 | 0.002 | −0.038 | 0.000 | −0.166 | 0.047 | 0.017 |

Each column of the stiffness is the difference between two such stresses over 0.012. So C₁₁ = (0.770 − (−0.878))/0.012 = 137.3 GPa. Making the matrix symmetric and giving it the relaxed structure's symmetry changes no entry by more than 0.1 GPa.

| C (GPa) | xx | yy | zz | yz | xz | xy |
| --- | --- | --- | --- | --- | --- | --- |
| xx | 137.3 | 62.8 | 65.7 | 0.0 | −9.0 | 0.0 |
| yy | 62.8 | 199.2 | 89.6 | 0.0 | 3.5 | 0.0 |
| zz | 65.7 | 89.6 | 221.3 | 0.0 | −9.0 | 0.0 |
| yz | 0.0 | 0.0 | 0.0 | 69.4 | 0.0 | 6.4 |
| xz | −9.0 | 3.5 | −9.0 | 0.0 | 33.8 | 0.0 |
| xy | 0.0 | 0.0 | 0.0 | 6.4 | 0.0 | 27.7 |

Its least eigenvalue is 26.8 GPa, so it resists every strain. Its inverse is the compliance S, and one over the sum of S's upper left nine entries is the static bulk modulus under even pressure, 102.5 GPa.

#### Grüneisen parameters

The force constants were calculated again in each of the twelve strained cells. A mode with eigenvector e and angular frequency ω then has γᵢ = −⟨e|∂D/∂εᵢ|e⟩/(2ω²) = −∂ln ω/∂εᵢ, where D is the dynamical matrix, and its volume parameter is the mean of γ along x, y and z. The optical modes at Γ are these. Each tensor is given the relaxed structure's symmetry, since a supercell can have less. Modes within 0.005 THz share their mean. No separate long-range electric term is added to the phonons, so the splitting of longitudinal from transverse optical modes is missing at Γ and rough near it.

| Mode | THz | Mostly | γ xx | γ yy | γ zz | γ volume |
| --- | --- | --- | --- | --- | --- | --- |
| 4 | 1.30 | In 74% | 3.17 | 4.01 | 0.09 | 2.42 |
| 5 | 1.47 | In 65% | 2.80 | 2.44 | 1.32 | 2.19 |
| 6 | 1.50 | In 88% | 4.72 | 1.11 | 1.36 | 2.39 |
| 7 | 1.53 | In 54% | 6.61 | 4.40 | 5.16 | 5.39 |
| 8 | 2.17 | Ni 53% | 5.60 | 1.57 | 3.38 | 3.51 |
| 9 | 2.30 | In 48% | 2.94 | 3.95 | 1.65 | 2.85 |
| 10 | 2.50 | Ni 53% | −0.25 | 7.80 | 0.28 | 2.61 |
| 11 | 2.76 | In 59% | 3.58 | 1.61 | 1.66 | 2.28 |
| 12 | 2.87 | Ni 70% | 2.84 | 2.18 | 2.11 | 2.38 |
| 13 | 2.96 | Ni 56% | 4.48 | 2.52 | 1.19 | 2.73 |
| 14 | 3.26 | In 51% | 1.81 | 5.40 | 2.48 | 3.23 |
| 15 | 3.40 | In 75% | 3.29 | 2.45 | 2.66 | 2.80 |
| 16 | 3.40 | In 72% | 3.29 | 2.45 | 2.66 | 2.80 |
| 17 | 3.68 | Ni 57% | 2.66 | 1.27 | 0.65 | 1.53 |
| 18 | 3.89 | Ni 97% | 0.81 | 9.77 | 1.85 | 4.15 |
| 19 | 3.96 | In 64% | 3.48 | 1.72 | 1.47 | 2.22 |
| 20 | 4.15 | Ni 52% | 2.84 | 1.38 | 0.60 | 1.61 |
| 21 | 4.21 | In 82% | 4.98 | 1.28 | 1.49 | 2.59 |
| 22 | 4.58 | Ni 64% | 2.01 | 1.06 | 1.87 | 1.65 |
| 23 | 4.60 | In 82% | 3.49 | 2.60 | 2.33 | 2.81 |
| 24 | 5.60 | Ni 62% | 3.46 | 0.61 | 1.22 | 1.76 |
| 25 | 5.74 | Ni 76% | 0.39 | 2.42 | 1.69 | 1.50 |
| 26 | 5.84 | Ni 77% | 0.42 | 2.25 | 1.73 | 1.47 |
| 27 | 6.30 | Ni 84% | 0.69 | 0.88 | 1.50 | 1.02 |
| 28 | 6.53 | Si 50% | 0.80 | 1.74 | 1.46 | 1.33 |
| 29 | 6.93 | Si 61% | 1.27 | 2.45 | 0.76 | 1.49 |
| 30 | 7.10 | Ni 58% | 1.34 | 1.64 | 0.96 | 1.31 |
| 31 | 7.47 | Si 50% | 1.12 | 1.62 | 0.94 | 1.23 |
| 32 | 7.48 | Si 85% | 1.77 | 1.57 | 1.61 | 1.65 |
| 33 | 7.75 | Si 65% | 1.36 | 1.13 | 1.24 | 1.24 |
| 34 | 8.04 | Si 72% | 0.68 | 2.17 | −0.46 | 0.80 |
| 35 | 8.10 | Si 72% | 0.67 | 2.25 | −0.45 | 0.82 |
| 36 | 8.50 | Si 55% | 1.24 | 1.83 | 1.18 | 1.42 |
| 37 | 8.69 | Si 95% | 1.24 | 1.04 | 2.50 | 1.60 |
| 38 | 9.77 | Si 98% | 1.50 | 1.03 | 0.97 | 1.17 |
| 39 | 9.81 | Si 66% | 1.46 | 1.14 | 0.78 | 1.13 |
| 40 | 10.26 | Si 80% | 1.14 | 2.12 | 0.46 | 1.24 |
| 41 | 10.27 | Si 82% | 1.10 | 2.10 | 0.49 | 1.23 |
| 42 | 10.72 | Si 80% | 0.96 | 0.96 | 3.50 | 1.81 |
| 43 | 10.73 | Si 76% | 1.10 | 1.08 | 3.53 | 1.90 |
| 44 | 10.91 | Si 81% | 0.62 | 0.85 | 3.92 | 1.79 |
| 45 | 10.95 | Si 88% | 0.66 | 0.97 | 3.70 | 1.78 |
| 46 | 11.53 | Si 97% | 0.64 | 3.34 | 1.23 | 1.74 |
| 47 | 11.58 | Ni 91% | 0.50 | 0.85 | 3.59 | 1.65 |
| 48 | 11.85 | Si 76% | 0.79 | 3.51 | 1.64 | 1.98 |

Over the whole mesh, with the branches numbered by frequency at each wave vector:

| Branch | Range (THz) | Mean γ | Its standard deviation | Heat capacity at 300 K (k) | Mostly |
| --- | --- | --- | --- | --- | --- |
| 1 | 0.34 to 1.36 | 2.45 | 0.69 | 0.998 | In 91% |
| 2 | 0.36 to 1.64 | 3.68 | 0.99 | 0.996 | In 84% |
| 3 | 0.66 to 1.96 | 3.85 | 1.23 | 0.995 | In 66% |
| 4 | 1.05 to 2.05 | 3.04 | 0.74 | 0.994 | In 68% |
| 5 | 1.30 to 2.30 | 2.72 | 0.62 | 0.992 | In 65% |
| 6 | 1.55 to 2.33 | 2.85 | 0.50 | 0.990 | In 66% |
| 7 | 1.62 to 2.69 | 2.82 | 0.39 | 0.988 | In 56% |
| 8 | 2.01 to 2.83 | 2.66 | 0.53 | 0.986 | In 65% |
| 9 | 2.16 to 3.27 | 2.42 | 0.36 | 0.983 | In 49% |
| 10 | 2.24 to 3.39 | 2.44 | 0.39 | 0.981 | In 50% |
| 11 | 2.59 to 3.61 | 2.48 | 0.24 | 0.979 | In 57% |
| 12 | 2.70 to 3.66 | 2.46 | 0.31 | 0.977 | In 49% |
| 13 | 2.93 to 3.81 | 2.53 | 0.40 | 0.975 | Ni 51% |
| 14 | 3.25 to 3.88 | 2.49 | 0.31 | 0.973 | In 46% |
| 15 | 3.32 to 4.01 | 2.39 | 0.30 | 0.971 | In 48% |
| 16 | 3.41 to 4.20 | 2.46 | 0.39 | 0.968 | In 45% |
| 17 | 3.61 to 4.25 | 2.48 | 0.49 | 0.966 | Ni 49% |
| 18 | 3.76 to 4.54 | 2.45 | 0.51 | 0.964 | Ni 50% |
| 19 | 3.87 to 4.62 | 2.44 | 0.34 | 0.961 | In 50% |
| 20 | 4.18 to 4.87 | 2.51 | 0.56 | 0.958 | Ni 46% |
| 21 | 4.23 to 4.96 | 1.89 | 0.43 | 0.955 | Ni 67% |
| 22 | 4.46 to 5.32 | 1.82 | 0.42 | 0.950 | Ni 65% |
| 23 | 4.57 to 5.55 | 1.63 | 0.48 | 0.944 | Ni 67% |
| 24 | 5.25 to 5.93 | 1.39 | 0.20 | 0.936 | Ni 59% |
| 25 | 5.37 to 6.18 | 1.41 | 0.19 | 0.930 | Ni 71% |
| 26 | 5.72 to 6.67 | 1.49 | 0.14 | 0.923 | Ni 61% |
| 27 | 6.07 to 6.82 | 1.46 | 0.19 | 0.919 | Ni 66% |
| 28 | 6.38 to 6.95 | 1.53 | 0.21 | 0.912 | Ni 50% |
| 29 | 6.62 to 7.35 | 1.41 | 0.10 | 0.905 | Ni 60% |
| 30 | 6.83 to 7.47 | 1.47 | 0.12 | 0.900 | Si 52% |
| 31 | 7.11 to 7.56 | 1.59 | 0.18 | 0.895 | Si 56% |
| 32 | 7.28 to 7.73 | 1.55 | 0.14 | 0.888 | Si 65% |
| 33 | 7.40 to 7.96 | 1.24 | 0.21 | 0.883 | Si 61% |
| 34 | 7.58 to 8.53 | 1.16 | 0.20 | 0.870 | Si 51% |
| 35 | 8.11 to 8.57 | 1.14 | 0.16 | 0.863 | Si 71% |
| 36 | 8.34 to 8.77 | 1.34 | 0.11 | 0.858 | Si 63% |
| 37 | 8.70 to 9.20 | 1.56 | 0.06 | 0.846 | Si 81% |
| 38 | 8.95 to 9.77 | 1.28 | 0.12 | 0.829 | Si 73% |
| 39 | 9.47 to 9.80 | 1.25 | 0.08 | 0.824 | Si 79% |
| 40 | 9.57 to 10.26 | 1.32 | 0.09 | 0.813 | Si 75% |
| 41 | 9.78 to 10.28 | 1.31 | 0.07 | 0.809 | Si 82% |
| 42 | 9.95 to 10.74 | 1.48 | 0.21 | 0.802 | Si 70% |
| 43 | 10.71 to 11.06 | 1.83 | 0.05 | 0.781 | Si 86% |
| 44 | 10.77 to 11.08 | 1.82 | 0.05 | 0.780 | Si 84% |
| 45 | 10.85 to 11.22 | 1.64 | 0.08 | 0.777 | Si 86% |
| 46 | 10.93 to 11.41 | 1.62 | 0.06 | 0.774 | Si 80% |
| 47 | 11.55 to 12.35 | 1.83 | 0.05 | 0.742 | Si 86% |
| 48 | 11.77 to 12.99 | 1.85 | 0.05 | 0.732 | Si 69% |

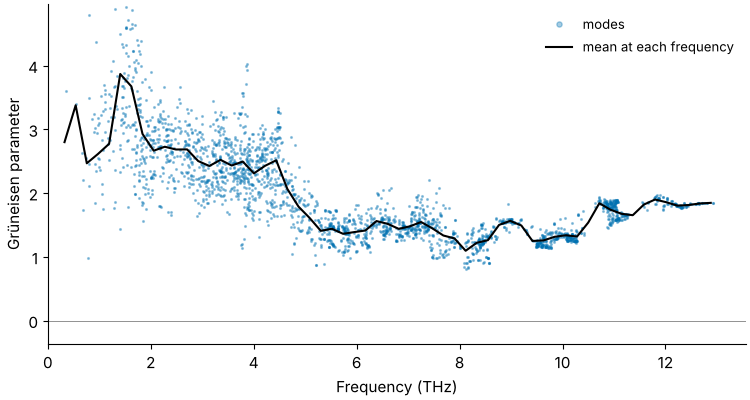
The volume Grüneisen parameters of 2,500 modes of S5 picked at random from the mesh, of which 18 lie outside the plot. A positive one softens as the crystal swells. Modes with a negative one hold 0.0% of the heat capacity at 300 K.

#### Expansion to first order

Warming at a fixed cell builds up a thermal pressure, positive in compression, whose slope with temperature is Σ c·γᵢ/V over the modes, where c is a mode's heat capacity. Letting the cell yield turns that into α = S·Σ c·γ/V. At 300 K, Cv = 2.7272 k per atom and V = 14.983 Å³ per atom, so Cv/V = 2.5130 MPa/K.

| Direction | γ, weighted by heat capacity | Thermal pressure's slope (MPa/K) | α (10⁻⁶/K) |
| --- | --- | --- | --- |
| xx | 2.061 | 5.180 | 28.12 |
| yy | 2.066 | 5.192 | 12.74 |
| zz | 1.982 | 4.981 | 9.46 |
| yz | 0.000 | 0.000 | 0.00 |
| xz | 0.037 | 0.093 | 11.42 |
| xy | 0.000 | 0.000 | 0.00 |

The first three add up to a volume coefficient of 50.3×10⁻⁶/K, and the shears are engineering strains. The tensor's principal values are 7.8, 12.7, 29.7×10⁻⁶/K. Zero-point motion alone swells the static cell by 0.64% in volume. The heat capacity at constant pressure adds T·V·α·C·α, which is 0.0846 k per atom at 300 K.

| T (K) | γ = αBV/Cv | α along a (10⁻⁶/K) | along b | along c | α volume | Volume over the static one (%) | Cp (J/(K mol of atoms)) |
| --- | --- | --- | --- | --- | --- | --- | --- |
| 30 | 3.224 | 7.94 | 1.51 | 0.55 | 10.31 | 0.653 | 2.960 |
| 40 | 3.030 | 11.56 | 2.40 | 1.15 | 15.48 | 0.666 | 4.736 |
| 50 | 2.867 | 14.55 | 3.29 | 1.81 | 20.06 | 0.684 | 6.491 |
| 75 | 2.566 | 19.67 | 5.39 | 3.39 | 28.88 | 0.745 | 10.469 |
| 100 | 2.379 | 22.65 | 7.21 | 4.75 | 35.04 | 0.826 | 13.736 |
| 125 | 2.265 | 24.49 | 8.68 | 5.86 | 39.44 | 0.919 | 16.286 |
| 150 | 2.193 | 25.68 | 9.80 | 6.73 | 42.61 | 1.022 | 18.224 |
| 200 | 2.114 | 27.03 | 11.31 | 7.91 | 46.65 | 1.246 | 20.812 |
| 250 | 2.075 | 27.73 | 12.19 | 8.62 | 48.93 | 1.485 | 22.369 |
| 300 | 2.052 | 28.13 | 12.74 | 9.06 | 50.31 | 1.734 | 23.379 |
| 350 | 2.039 | 28.38 | 13.10 | 9.35 | 51.21 | 1.988 | 24.081 |
| 400 | 2.030 | 28.55 | 13.34 | 9.54 | 51.81 | 2.245 | 24.603 |
| 450 | 2.023 | 28.66 | 13.51 | 9.68 | 52.24 | 2.506 | 25.013 |
| 500 | 2.019 | 28.75 | 13.64 | 9.78 | 52.55 | 2.768 | 25.349 |
| 600 | 2.013 | 28.86 | 13.81 | 9.92 | 52.96 | 3.295 | 25.888 |
| 700 | 2.010 | 28.92 | 13.91 | 10.00 | 53.21 | 3.826 | 26.325 |
| 800 | 2.007 | 28.97 | 13.98 | 10.06 | 53.38 | 4.359 | 26.705 |
| 900 | 2.006 | 29.00 | 14.02 | 10.10 | 53.49 | 4.894 | 27.051 |
| 1000 | 2.005 | 29.02 | 14.06 | 10.13 | 53.58 | 5.429 | 27.376 |

Under 30 K the mesh is too coarse for the few modes that count.

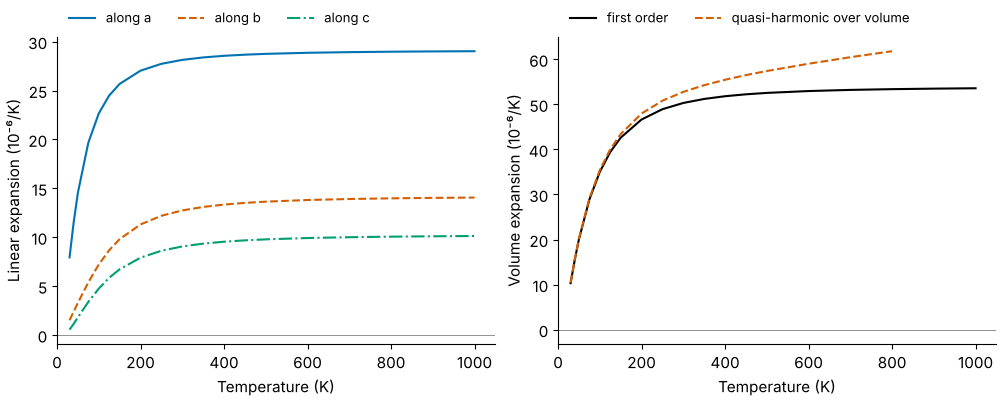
The coefficients of thermal expansion of S5, along the conventional cell's axes to first order (left) and of its volume (right). The quasi-harmonic curve ends where its least free energy leaves the volumes in the fit, or at 1,000 K.

#### The quasi-harmonic approximation over volume

At each of these volumes the cell's shape and the atoms were relaxed in the static potential, and the phonons were calculated again. Energies are in meV per atom, the static one being measured from the static minimum.

| Change (%) | Volume (Å³/atom) | Static energy | Static pressure (GPa) | Lowest mode (THz) | Mean (THz) | Phonons' free energy at 0 K | 300 K | 600 K | 900 K | In the fit |
| --- | --- | --- | --- | --- | --- | --- | --- | --- | --- | --- |
| −3.5 | 14.459 | 6.60 | 4.253 | 0.36 | 6.451 | 40.02 | −6.19 | −126.30 | −285.60 | yes |
| −2.0 | 14.683 | 2.06 | 2.270 | 0.35 | 6.286 | 38.99 | −8.70 | −131.03 | −292.60 | yes |
| −1.0 | 14.833 | 0.50 | 1.081 | 0.35 | 6.179 | 38.33 | −10.39 | −134.22 | −297.34 | yes |
| 0.0 | 14.983 | 0.00 | 0.000 | 0.34 | 6.077 | 37.70 | −12.07 | −137.41 | −302.07 | yes |
| 1.0 | 15.133 | 0.46 | −0.968 | 0.32 | 5.981 | 37.10 | −13.71 | −140.52 | −306.70 | yes |
| 2.0 | 15.283 | 1.77 | −1.817 | 0.30 | 5.892 | 36.55 | −15.27 | −143.51 | −311.14 | yes |
| 3.5 | 15.507 | 5.08 | −2.855 | 0.25 | 5.775 | 35.83 | −17.40 | −147.58 | −317.19 | yes |
| 5.0 | 15.732 | 9.63 | −3.572 | 0.16 | 5.684 | 35.26 | −19.24 | −151.13 | −322.47 | yes |
| 7.0 | 16.032 | 6.43 | −2.164 | 0.04i | 5.968 | 37.02 | −15.45 | −144.04 | −311.96 | no |
| 9.5 | 16.406 | 13.24 | −3.573 | 0.27 | 5.811 | 36.05 | −18.24 | −149.39 | −319.95 | no |

Modes that are imaginary or under 0.1 THz are left out of the sums, and take their entropy with them. So the fit uses the longest run of volumes round the static one in which a real lowest mode keeps a third of its frequency, the share that is left out changes by under 0.05%, the cell relaxed, and the results lie on smooth curves.

The static energy is fitted by a third-order Birch–Murnaghan curve, which gives the calculated pressures within 0.11 GPa, and the phonons' free energy by a parabola, which misses it at 300 K by at most 0.087 meV per atom. Their sum F is least at the equilibrium volume. There B = V·∂²F/∂V², α = (∂s/∂V)/B with s the entropy, and Cp = Cv + T·V·B·α².

| T (K) | Volume (Å³/atom) | B (GPa) | α volume (10⁻⁶/K) | The same to first order | Cp (J/(K mol of atoms)) |
| --- | --- | --- | --- | --- | --- |
| 0 | 15.0753 | 98.3 | 0.0 | 0.0 | 0.000 |
| 50 | 15.0817 | 97.6 | 20.2 | 20.1 | 6.617 |
| 75 | 15.0909 | 97.0 | 29.1 | 28.9 | 10.608 |
| 100 | 15.1034 | 96.1 | 35.4 | 35.0 | 13.879 |
| 125 | 15.1177 | 95.3 | 40.0 | 39.4 | 16.426 |
| 150 | 15.1333 | 94.4 | 43.4 | 42.6 | 18.357 |
| 200 | 15.1680 | 92.5 | 48.0 | 46.6 | 20.924 |
| 250 | 15.2059 | 90.6 | 50.8 | 48.9 | 22.461 |
| 300 | 15.2450 | 88.7 | 52.8 | 50.3 | 23.452 |
| 350 | 15.2861 | 86.8 | 54.3 | 51.2 | 24.140 |
| 400 | 15.3281 | 84.9 | 55.5 | 51.8 | 24.649 |
| 450 | 15.3711 | 83.1 | 56.5 | 52.2 | 25.048 |
| 500 | 15.4148 | 81.3 | 57.4 | 52.5 | 25.375 |
| 600 | 15.5049 | 77.7 | 59.0 | 53.0 | 25.897 |
| 700 | 15.5978 | 74.2 | 60.5 | 53.2 | 26.316 |
| 800 | 15.6937 | 70.8 | 61.8 | 53.4 | 26.676 |

By 900 K the least free energy has left the volumes in the fit, and no value is given.

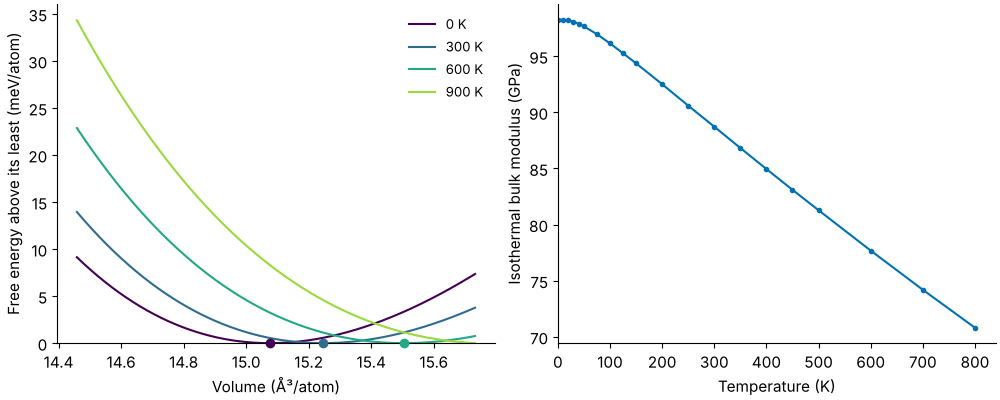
The fitted quasi-harmonic free energy of S5 against volume, each curve measured from its own lowest value, with a dot on each minimum that lies inside the range (left). The bulk modulus is the curvature at the minimum (right).

#### Error bars

The first-order calculation was repeated with a supercell of 1152 atoms, a mesh of 12×10×4 and strains of ±1.0%. Its lowest mode is 0.38 THz. At 300 K the two runs give the following.

| Run | α along a (10⁻⁶/K) | along b | along c | α volume | γ = αBV/Cv | Static B (GPa) | Cp (J/(K mol of atoms)) | Entropy (J/(K mol of atoms)) |
| --- | --- | --- | --- | --- | --- | --- | --- | --- |
| Main | 28.13 | 12.74 | 9.06 | 50.31 | 2.05 | 102.50 | 23.38 | 31.26 |
| Repeated | 28.03 | 12.80 | 9.00 | 50.22 | 2.05 | 102.50 | 23.38 | 31.26 |

The fit over volume was repeated without an outer volume.

| Fit | B (GPa) | α volume (10⁻⁶/K) |
| --- | --- | --- |
| All volumes | 88.72 | 52.78 |
| Without the smallest | 91.00 | 51.68 |
| Without the largest | 88.46 | 54.50 |

| Value | Source | Arithmetic | Change |
| --- | --- | --- | --- |
| Volume expansion, first order (10⁻⁶/K) | supercell, mesh and strain | 50.22 − 50.31 | −0.09 |
| Volume expansion, first order (10⁻⁶/K) | the two theories | 52.78 − 50.31 | 2.47 |
| Volume expansion, quasi-harmonic over volume (10⁻⁶/K) | the two theories | 50.31 − 52.78 | −2.47 |
| Volume expansion, quasi-harmonic over volume (10⁻⁶/K) | the fit's range | 54.50 − 52.78 | 1.72 |
| Grüneisen parameter, αBV/Cv | supercell, mesh and strain | 2.05 − 2.05 | 0.00 |
| Grüneisen parameter, αBV/Cv | the two theories | 2.47 × 0.0408, which is BV/Cv in 10⁶ K | 0.10 |
| Cp (J/(K mol of atoms)) | supercell, mesh and strain | 23.38 − 23.38 | 0.00 |
| Cp (J/(K mol of atoms)) | the expansion's bar | 2 × 2.47/50.31 × 0.70, which is Cp − Cv | 0.07 |
| Vibrational entropy (J/(K mol of atoms)) | supercell, mesh and strain | 31.26 − 31.26 | 0.00 |
| Static bulk modulus (GPa) | supercell, mesh and strain | 102.50 − 102.50 | 0.00 |
| Bulk modulus, quasi-harmonic over volume (GPa) | the fit's range | 91.00 − 88.72 | 2.28 |

A value's bar is the root of the sum of the squares of its changes, and at least one in the last place that is printed.

### The polymorph's values

| At 300 K | Value | Error bar | The bar covers |
| --- | --- | --- | --- |
| Volume expansion, first order (10⁻⁶/K) | 50.3 | ±2.5 | supercell, mesh and strain; the two theories |
| Volume expansion, quasi-harmonic over volume (10⁻⁶/K) | 52.8 | ±3.0 | the two theories; the fit's range |
| Grüneisen parameter, αBV/Cv | 2.05 | ±0.10 | supercell, mesh and strain; the two theories |
| Cp (J/(K mol of atoms)) | 23.38 | ±0.07 | supercell, mesh and strain; the expansion's bar |
| Vibrational entropy (J/(K mol of atoms)) | 31.26 | ±0.01 | supercell, mesh and strain |
| Static bulk modulus (GPa) | 102.5 | ±0.1 | supercell, mesh and strain |
| Bulk modulus, quasi-harmonic over volume (GPa) | 88.7 | ±2.3 | the fit's range |
| Cp (J/(g K)) | 0.382 | ±0.001 | supercell, mesh and strain; the expansion's bar |
| Debye temperature of the hot limit, from the mean square frequency (K) | 426 | not calculated | nothing |

The linear expansion of S5 at 300 K, to first order and in 10⁻⁶/K, is:

| Run | Along a | Along b | Along c | Least principal value | Middle | Greatest |
| --- | --- | --- | --- | --- | --- | --- |
| Main | 28.1 | 12.7 | 9.1 | 7.8 | 12.7 | 29.7 |
| Repeated with other settings | 28.0 | 12.8 | 9.0 | 7.8 | 12.8 | 29.6 |

As a test, six supercells were drawn from the harmonic phonons' own distribution of displacements, with zero-point motion. This is the rms force that the harmonic constants miss in them, as a share of the whole, at the first of 100, 300 and 600 K where it passes 40%. The test's supercell is smaller than the phonons', and has harmonic constants of its own. A large share need not shift an element's mean frequency much.

| T (K) | All atoms of S5 | Si | Ni | In |
| --- | --- | --- | --- | --- |
| 600 | 46% | 45% | 46% | 50% |

No bar covers anharmonicity beyond the quasi-harmonic level or the functional's error. In S5 46% of the rms force at 600 K isn't harmonic, so its values at that temperature and above are rough. No separate long-range electric term is added to the phonons, so the splitting of longitudinal from transverse optical modes is missing at Γ and rough near it. Values above room temperature assume that the phase survives. The electrons' heat capacity is left out.

The route over volume fits a parabola to the phonons' free energy and entropy. On the same volumes, other polynomials give:

| T (K) | Fit | Volume expansion (10⁻⁶/K) | Bulk modulus (GPa) |
| --- | --- | --- | --- |
| 600 | Parabola, as above | 59.0 | 77.7 |
| 600 | Cubic | 47.6 | 94.3 |
| 600 | Quartic | 48.0 | 93.3 |

So these quasi-harmonic values hang on the fit's order, which no bar covers. The higher orders also follow the noise more, so they don't replace the parabola's.

## Inelastic neutron scattering of polymorph S5

The phonons here are calculated in the learned interatomic potential that was used for the structure search.

A neutron that creates a phonon loses that phonon's energy, so the scattering at each momentum transfer Q maps the spectrum. For one mode of angular frequency ω and eigenvector e, the strength is |Σ b·exp(−Q·U·Q/2)·(Q·e)/√m|²·(n + 1)·ħ/(2ω). Σ runs over the primitive cell's N atoms, b is the natural element's coherent scattering length in pymatgen's table, U the atom's mean square displacement, m its mass and n the mode's occupation. The dynamical matrix is taken at Q with the atoms' positions in its phases, so e already holds the phase factor through which the atoms interfere. S(Q, E) is the sum of the strengths in an energy bin, averaged over the directions of Q, and divided by N and by the bin's width. Modes under 0.1 THz are left out.

### Polymorph S5

The phonons are the learned potential's, from a supercell of 2768 atoms. In each of 40 shells of Q, 0.25 1/Å thick, 100 vectors were drawn at random. The table gives S(Q, E) in thousandths of fm² per meV and atom, averaged over ranges of Q in 1/Å. Empty rows are skipped. Below the optical modes the scattering comes from few of the vectors, and is the least sure. Warming fills the low modes, but its thermal factor also weakens every one-phonon line, so the warm spectrum can lie under the cold one at high energies.

| Energy (meV) | 20 K, Q 0 to 2 | 20 K, Q 2 to 4 | 20 K, Q 4 to 6 | 20 K, Q 6 to 8 | 20 K, Q 8 to 10 | 300 K, Q 2 to 10 |
| --- | --- | --- | --- | --- | --- | --- |
| 0.0 to 1.4 | 0.2 | 11.5 | 0.1 | 18.2 | 0.8 | 73.8 |
| 1.4 to 2.8 | 0.6 | 8.5 | 17.7 | 19.8 | 12.3 | 94.7 |
| 2.8 to 4.2 | 0.9 | 20.2 | 46.9 | 64.7 | 130.9 | 260.7 |
| 4.2 to 5.6 | 1.0 | 15.3 | 37.6 | 74.7 | 114.4 | 189.5 |
| 5.6 to 7.0 | 3.0 | 50.4 | 113.0 | 211.7 | 305.4 | 432.5 |
| 7.0 to 8.4 | 3.1 | 49.5 | 111.2 | 197.8 | 286.4 | 368.5 |
| 8.4 to 9.8 | 2.6 | 38.6 | 93.5 | 155.7 | 260.5 | 278.7 |
| 9.8 to 11.2 | 2.2 | 34.5 | 66.2 | 122.6 | 222.2 | 215.7 |
| 11.2 to 12.6 | 2.1 | 37.4 | 92.5 | 138.1 | 213.0 | 224.4 |
| 12.6 to 14.0 | 2.3 | 45.7 | 93.7 | 168.1 | 300.9 | 261.3 |
| 14.0 to 15.4 | 2.6 | 48.6 | 114.6 | 198.7 | 304.4 | 272.1 |
| 15.4 to 16.8 | 2.9 | 54.5 | 123.0 | 226.5 | 358.2 | 296.0 |
| 16.8 to 18.2 | 2.5 | 33.6 | 79.4 | 151.9 | 238.3 | 180.5 |
| 18.2 to 19.6 | 2.7 | 30.9 | 66.3 | 136.3 | 208.4 | 148.2 |
| 19.6 to 20.9 | 2.1 | 26.0 | 60.1 | 106.1 | 173.9 | 122.3 |
| 20.9 to 22.3 | 1.7 | 17.2 | 43.3 | 73.2 | 128.6 | 84.2 |
| 22.3 to 23.7 | 2.5 | 21.2 | 51.2 | 103.1 | 159.5 | 102.3 |
| 23.7 to 25.1 | 2.6 | 21.6 | 57.1 | 108.4 | 159.5 | 103.9 |
| 25.1 to 26.5 | 2.3 | 19.5 | 47.3 | 93.5 | 148.8 | 89.6 |
| 26.5 to 27.9 | 2.6 | 16.5 | 48.8 | 82.1 | 126.6 | 77.7 |
| 27.9 to 29.3 | 2.1 | 17.8 | 50.6 | 90.3 | 136.4 | 82.0 |
| 29.3 to 30.7 | 2.8 | 16.8 | 51.1 | 87.4 | 137.0 | 79.1 |
| 30.7 to 32.1 | 2.4 | 13.4 | 38.7 | 65.0 | 110.6 | 60.8 |
| 32.1 to 33.5 | 1.3 | 6.6 | 17.4 | 33.6 | 55.5 | 29.3 |
| 33.5 to 34.9 | 1.7 | 12.0 | 34.8 | 65.3 | 98.1 | 54.5 |
| 34.9 to 36.3 | 1.7 | 9.3 | 25.0 | 46.4 | 80.4 | 41.0 |
| 36.3 to 37.7 | 1.4 | 6.3 | 15.5 | 32.3 | 42.9 | 24.9 |
| 37.7 to 39.1 | 0.6 | 3.0 | 6.7 | 14.7 | 19.9 | 11.3 |
| 39.1 to 40.5 | 2.7 | 10.4 | 30.1 | 59.4 | 76.5 | 43.7 |
| 40.5 to 41.9 | 2.6 | 7.0 | 23.1 | 40.0 | 55.2 | 30.6 |
| 41.9 to 43.3 | 2.1 | 4.6 | 17.7 | 38.4 | 47.9 | 25.9 |
| 43.3 to 44.7 | 0.5 | 2.4 | 6.8 | 15.7 | 25.7 | 11.9 |
| 44.7 to 46.1 | 4.7 | 12.2 | 40.6 | 84.9 | 121.1 | 60.4 |
| 46.1 to 47.5 | 0.9 | 1.3 | 9.0 | 15.6 | 23.7 | 11.7 |
| 47.5 to 48.9 | 0.6 | 1.2 | 4.0 | 7.3 | 12.9 | 5.9 |
| 48.9 to 50.3 | 1.0 | 2.5 | 9.5 | 17.8 | 24.4 | 12.5 |
| 50.3 to 51.7 | 1.0 | 2.0 | 9.3 | 15.9 | 24.2 | 11.9 |
| 51.7 to 53.1 | 0.7 | 0.7 | 3.1 | 7.4 | 9.9 | 4.8 |
| 53.1 to 54.5 | 0.2 | 0.1 | 1.9 | 4.0 | 4.4 | 2.4 |

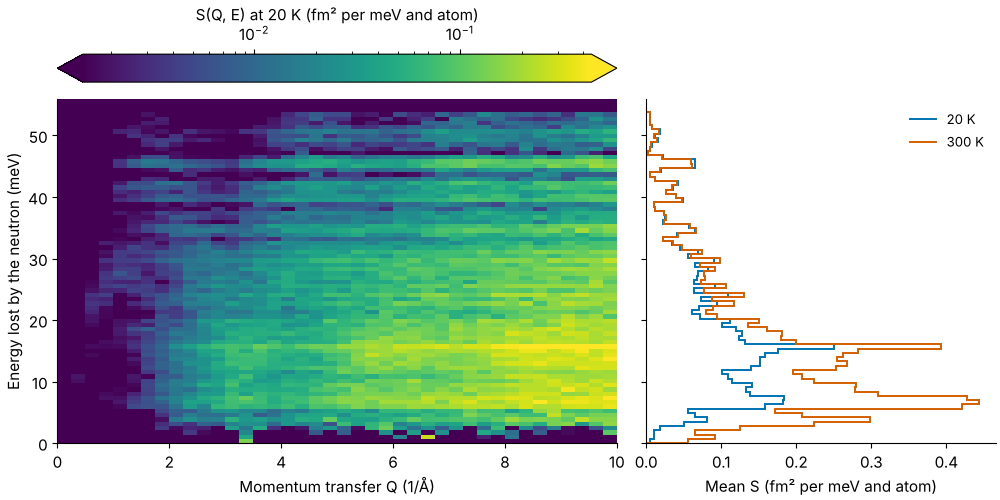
The coherent one-phonon scattering by a powder of S5 at 20 K (left, on a logarithmic scale), and its mean over Q from 2 to 10 1/Å at two temperatures (right). The speckle comes from sampling 100 vectors in each shell of Q.

These are the peaks of the mean spectrum at 20 K. A peak is a bin, 0.70 meV wide, that stands over three combined standard errors above the dip between it and any higher one. The search starts after the first bin that lies wholly above 0.1 THz, and at most the ten highest are listed.

| Energy (meV) | THz | S (fm² per meV and atom) | Standard error of S over ten batches of directions |
| --- | --- | --- | --- |
| 3.8 | 0.93 | 0.0816 | ±0.0056 |
| 7.3 | 1.77 | 0.1835 | ±0.0079 |
| 15.7 | 3.80 | 0.2500 | ±0.0065 |
| 22.7 | 5.49 | 0.0947 | ±0.0045 |
| 24.1 | 5.83 | 0.1090 | ±0.0047 |
| 25.5 | 6.16 | 0.0913 | ±0.0028 |
| 28.3 | 6.84 | 0.0827 | ±0.0027 |
| 29.7 | 7.18 | 0.0904 | ±0.0036 |
| 31.1 | 7.51 | 0.0694 | ±0.0026 |
| 45.0 | 10.89 | 0.0647 | ±0.0035 |

### Limits

As a test, six supercells were drawn from the harmonic phonons' own distribution of displacements, with zero-point motion. This is the rms force that the harmonic constants miss in them, as a share of the whole, at the first of 100, 300 and 600 K where it passes 40%. The test's supercell is smaller than the phonons', and has harmonic constants of its own. A large share need not shift an element's mean frequency much.

| T (K) | All atoms of S5 | Si | Ni | In |
| --- | --- | --- | --- | --- |
| 600 | 46% | 45% | 46% | 50% |

The bars cover the sampling alone. Incoherent scattering, absorption, scattering by several phonons and the modes' widths are left out, as is which Q and E an instrument can reach. In S5 46% of the rms force at 600 K isn't harmonic, so its values at that temperature and above are rough. No separate long-range electric term is added to the phonons, so the splitting of longitudinal from transverse optical modes is missing at Γ and rough near it. Neutrons are strongly absorbed by natural In, and that absorption is left out.

## Powder patterns and thermal motion of polymorph S5

DFT here is VASP in r²SCAN+rVV10.

The phonons here are calculated in the learned interatomic potential that was used for the structure search.

A powder pattern is how a laboratory would recognise the phase. The lines' places follow from the cell by Bragg's law, λ = 2d sin θ, and their strengths from the structure factor F = Σ f·exp(−2π² g·U·g)·exp(2πi g·r), summed over the atoms. Here g is the reciprocal vector of length 1/d, r an atom's place, U its tensor of mean square displacements, and f its scattering strength. For X-rays f starts at the atomic number and falls with sin θ/λ, and for neutrons it's a fixed length, which doesn't grow with the atomic number. Both come from standard tables for neutral, natural atoms. The wavelength is set to λ = 1.5406 Å (copper Kα₁) throughout.

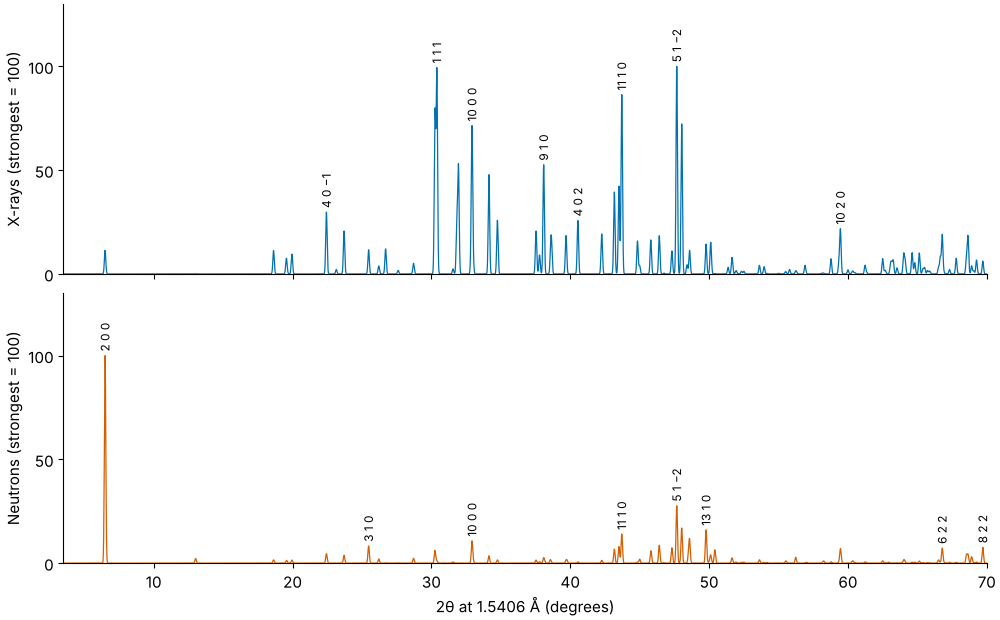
The calculated powder pattern of S5, for X-rays (top) and neutrons (bottom). Lines are given a full width of 0.12°, and some strong peaks are labelled, in the conventional cell of S5, by the reflection that adds the most at their top.

### Polymorph S5

DFT's static cell, in C2/m, has a = 26.951, b = 3.768 and c = 4.744 Å, with α = 90.0°, β = 92.0° and γ = 90.0°. The thermal strain comes from the learned potential's phonons in twelve strained cells. To first order it is the elastic compliance times Σ E·γ/V, where E is a mode's energy with its zero-point part, γ its Grüneisen tensor and V the volume. At 300 K that gives 0.90%, 0.47% and 0.35% along a, b and c. The cell then has a = 27.195, b = 3.786 and c = 4.761 Å, with α = 90.0°, β = 91.9° and γ = 90.0°, which is 1.7% larger in volume. The fractional coordinates are left as DFT's.

#### Thermal motion

An atom of mass m has U = Σ E·e·e*/(m·ω²), averaged over the mesh's wave vectors and summed over the branches, where E is a mode's energy with its zero-point part and e the atom's part of its eigenvector. These come from the learned potential's harmonic phonons, on a mesh of 16×14×4. A finite mesh misses a little of the longest waves' motion. At 300 K the distinct sites have the following, in Å², with B = 8π²U for the mean.

| Element and Wyckoff letter | x | y | z | Least U | Middle | Greatest | Mean U | B |
| --- | --- | --- | --- | --- | --- | --- | --- | --- |
| Si i | 0.0279 | 0.5000 | 0.7673 | 0.0041 | 0.0067 | 0.0115 | 0.0074 | 0.59 |
| Si i | 0.4236 | 0.5000 | 0.7531 | 0.0048 | 0.0065 | 0.0072 | 0.0062 | 0.49 |
| Si i | 0.1194 | 0.5000 | 0.5386 | 0.0058 | 0.0062 | 0.0090 | 0.0070 | 0.55 |
| Ni i | 0.0836 | 0.0000 | 0.7378 | 0.0055 | 0.0071 | 0.0075 | 0.0067 | 0.53 |
| Ni a | 0.0000 | 0.0000 | 0.0000 | 0.0034 | 0.0070 | 0.0078 | 0.0061 | 0.48 |
| Ni c | 0.0000 | 0.0000 | 0.5000 | 0.0035 | 0.0066 | 0.0104 | 0.0068 | 0.54 |
| Ni i | 0.3877 | 0.0000 | 0.9462 | 0.0062 | 0.0063 | 0.0225 | 0.0117 | 0.92 |
| In i | 0.2869 | 0.0000 | 0.6705 | 0.0085 | 0.0144 | 0.0265 | 0.0165 | 1.30 |
| In i | 0.1812 | 0.0000 | 0.8694 | 0.0075 | 0.0122 | 0.0168 | 0.0122 | 0.96 |

| T (K) | Mean U of Si | Mean U of Ni | Mean U of In |
| --- | --- | --- | --- |
| 0 | 0.0025 | 0.0020 | 0.0019 |
| 100 | 0.0033 | 0.0033 | 0.0051 |
| 200 | 0.0049 | 0.0057 | 0.0096 |
| 300 | 0.0069 | 0.0083 | 0.0143 |
| 400 | 0.0089 | 0.0109 | 0.0190 |
| 600 | 0.0131 | 0.0162 | 0.0285 |
| 900 | 0.0194 | 0.0242 | 0.0427 |

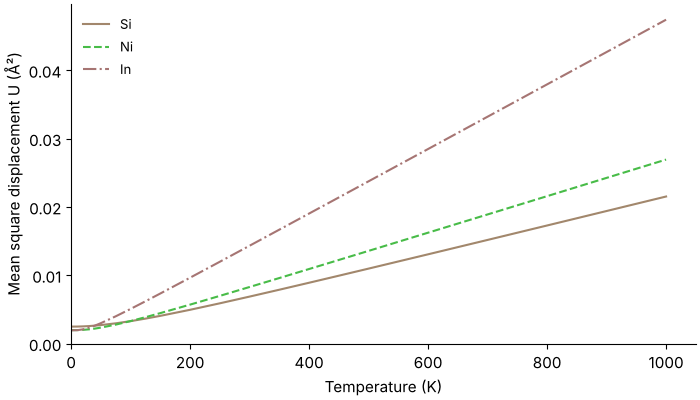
The harmonic mean square displacement along one direction in S5, averaged over directions and over each element's atoms. What remains at 0 K is zero-point motion.

#### The strongest X-ray line, worked through

For 5 1 −2, d = 1.9062 Å, so 2θ = 47.67° and sin θ/λ = 0.2623 per Å. Each element's sum is over its atoms in the calculated cell of 16, and holds their phases and thermal factors.

| Element | f (electrons) | Sum, real part | Imaginary part |
| --- | --- | --- | --- |
| Si | 8.69 | 4.925 | 0.000 |
| Ni | 19.98 | 5.597 | 0.000 |
| In | 36.09 | 2.443 | 0.000 |

Adding f times each sum gives |F| = 242.8 electrons. The line's strength is |F|² times the number of equivalent reflections, 4, times the Lorentz and polarisation factor (1 + cos²2θ)/(sin²θ·cos θ) = 9.7. Neutrons have the same form without the factor 1 + cos²2θ.

#### Lines

From 2θ = 3.1° to 70°, 97 distinct reflections reach 1% of the strongest for X-rays or for neutrons. Reflections that overlap are listed apart.

| h k l | d (Å) | 2θ (°) | Equivalents | X-ray F (electrons) | X-ray strength (strongest = 100) | Neutron F (fm) | Neutron strength (strongest = 100) |
| --- | --- | --- | --- | --- | --- | --- | --- |
| 2 0 0 | 13.5901 | 6.50 | 2 | 14.5 | 11.4 | 34.7 | 100.0 |
| 4 0 0 | 6.7951 | 13.02 | 2 | 2.7 | 0.1 | 10.3 | 2.2 |
| 0 0 1 | 4.7584 | 18.63 | 2 | 42.0 | 11.3 | 12.4 | 1.6 |
| 2 0 −1 | 4.5376 | 19.55 | 2 | 30.3 | 5.3 | 7.8 | 0.6 |
| 6 0 0 | 4.5300 | 19.58 | 2 | 21.3 | 2.6 | 9.5 | 0.8 |
| 2 0 1 | 4.4458 | 19.96 | 2 | 41.5 | 9.5 | 12.9 | 1.5 |
| 4 0 −1 | 3.9591 | 22.44 | 2 | 82.7 | 29.8 | 25.2 | 4.6 |
| 4 0 1 | 3.8391 | 23.15 | 2 | 22.9 | 2.1 | 1.2 | 0.0 |
| 1 1 0 | 3.7495 | 23.71 | 4 | 51.7 | 20.7 | 17.1 | 3.8 |
| 3 1 0 | 3.4930 | 25.48 | 4 | 41.8 | 11.7 | 27.2 | 8.3 |
| 8 0 0 | 3.3975 | 26.21 | 2 | 35.0 | 3.8 | 19.3 | 2.0 |
| 6 0 −1 | 3.3360 | 26.70 | 2 | 63.2 | 12.1 | 4.9 | 0.1 |
| 6 0 1 | 3.2286 | 27.61 | 2 | 24.6 | 1.7 | 4.9 | 0.1 |
| 5 1 0 | 3.1066 | 28.71 | 4 | 31.5 | 5.1 | 16.2 | 2.3 |
| 1 1 −1 | 2.9516 | 30.26 | 4 | 128.9 | 76.9 | 27.5 | 6.1 |
| 1 1 1 | 2.9386 | 30.39 | 4 | 145.5 | 97.1 | 12.1 | 1.2 |
| 3 1 −1 | 2.8329 | 31.56 | 4 | 23.9 | 2.4 | 8.8 | 0.6 |
| 8 0 −1 | 2.8089 | 31.83 | 2 | 110.1 | 25.2 | 3.3 | 0.0 |
| 3 1 1 | 2.7990 | 31.95 | 4 | 111.4 | 51.1 | 2.1 | 0.0 |
| 8 0 1 | 2.7232 | 32.86 | 2 | 59.8 | 6.9 | 11.2 | 0.4 |
| 10 0 0 | 2.7180 | 32.93 | 2 | 187.3 | 67.7 | 55.0 | 10.5 |
| 7 1 0 | 2.7106 | 33.02 | 4 | 28.8 | 3.2 | 9.7 | 0.6 |
| 5 1 −1 | 2.6239 | 34.14 | 4 | 115.8 | 47.8 | 23.4 | 3.5 |
| 5 1 1 | 2.5793 | 34.75 | 4 | 86.9 | 25.9 | 15.8 | 1.6 |
| 10 0 −1 | 2.3941 | 37.54 | 2 | 119.5 | 20.7 | 23.3 | 1.5 |
| 0 0 2 | 2.3792 | 37.78 | 2 | 31.6 | 1.4 | 2.5 | 0.0 |
| 7 1 −1 | 2.3788 | 37.79 | 4 | 52.1 | 7.7 | 11.3 | 0.7 |
| 9 1 0 | 2.3608 | 38.09 | 4 | 136.9 | 52.6 | 21.4 | 2.4 |
| 7 1 1 | 2.3324 | 38.57 | 4 | 24.8 | 1.7 | 18.1 | 1.7 |
| 2 0 2 | 2.3306 | 38.60 | 2 | 83.9 | 9.6 | 4.2 | 0.0 |
| 10 0 1 | 2.3275 | 38.65 | 2 | 90.1 | 11.0 | 5.6 | 0.1 |
| 4 0 −2 | 2.2688 | 39.69 | 2 | 119.7 | 18.4 | 21.8 | 1.2 |
| 12 0 0 | 2.2650 | 39.76 | 2 | 15.6 | 0.3 | 21.1 | 1.1 |
| 4 0 2 | 2.2229 | 40.55 | 2 | 145.1 | 25.7 | 15.9 | 0.6 |
| 9 1 −1 | 2.1367 | 42.26 | 4 | 85.8 | 16.4 | 16.5 | 1.2 |
| 6 0 −2 | 2.1353 | 42.29 | 2 | 54.9 | 3.4 | 9.0 | 0.2 |
| 9 1 1 | 2.0936 | 43.18 | 4 | 136.4 | 39.5 | 39.9 | 6.7 |
| 6 0 2 | 2.0785 | 43.51 | 2 | 201.3 | 42.3 | 61.9 | 8.0 |
| 12 0 −1 | 2.0716 | 43.66 | 2 | 38.5 | 1.5 | 13.5 | 0.4 |
| 11 1 0 | 2.0692 | 43.71 | 4 | 203.6 | 85.5 | 57.7 | 13.8 |
| 12 0 1 | 2.0196 | 44.84 | 2 | 127.7 | 15.9 | 15.3 | 0.5 |
| 1 1 −2 | 2.0130 | 45.00 | 4 | 45.2 | 3.9 | 22.2 | 1.9 |
| 8 0 −2 | 1.9796 | 45.80 | 2 | 131.6 | 16.1 | 46.4 | 4.1 |
| 3 1 −2 | 1.9780 | 45.84 | 4 | 14.7 | 0.4 | 24.2 | 2.2 |
| 3 1 2 | 1.9549 | 46.41 | 4 | 101.1 | 18.4 | 48.1 | 8.6 |
| 8 0 2 | 1.9195 | 47.32 | 2 | 112.1 | 10.8 | 63.9 | 7.4 |
| 5 1 −2 | 1.9062 | 47.67 | 4 | 242.8 | 100.0 | 88.0 | 27.6 |
| 0 2 0 | 1.8929 | 48.03 | 2 | 294.5 | 72.3 | 98.0 | 16.9 |
| 11 1 1 | 1.8788 | 48.41 | 4 | 51.9 | 4.4 | 3.0 | 0.0 |
| 2 2 0 | 1.8748 | 48.52 | 4 | 9.5 | 0.1 | 34.2 | 4.0 |
| 5 1 2 | 1.8720 | 48.60 | 4 | 83.5 | 11.3 | 54.6 | 10.3 |
| 13 1 0 | 1.8302 | 49.78 | 4 | 96.8 | 14.4 | 69.5 | 16.0 |
| 10 0 −2 | 1.8200 | 50.08 | 2 | 53.5 | 2.2 | 30.6 | 1.5 |
| 14 0 −1 | 1.8185 | 50.12 | 2 | 134.5 | 13.7 | 41.6 | 2.8 |
| 7 1 −2 | 1.8087 | 50.41 | 4 | 11.1 | 0.2 | 44.4 | 6.4 |
| 14 0 1 | 1.7773 | 51.37 | 2 | 67.0 | 3.2 | 2.5 | 0.0 |
| 7 1 2 | 1.7682 | 51.65 | 4 | 75.3 | 8.0 | 28.6 | 2.6 |
| 0 2 1 | 1.7588 | 51.95 | 4 | 34.0 | 1.6 | 12.4 | 0.5 |
| 2 2 1 | 1.7416 | 52.50 | 4 | 30.5 | 1.3 | 12.5 | 0.5 |
| 4 2 −1 | 1.7077 | 53.62 | 4 | 56.6 | 4.2 | 23.5 | 1.6 |
| 9 1 −2 | 1.6977 | 53.97 | 4 | 46.2 | 2.7 | 3.3 | 0.0 |
| 8 2 0 | 1.6536 | 55.53 | 4 | 24.6 | 0.7 | 19.0 | 1.0 |
| 6 2 −1 | 1.6463 | 55.80 | 4 | 42.5 | 2.1 | 5.5 | 0.1 |
| 15 1 0 | 1.6344 | 56.24 | 4 | 32.8 | 1.3 | 31.9 | 2.8 |
| 16 0 −1 | 1.6167 | 56.91 | 2 | 85.3 | 4.1 | 3.5 | 0.0 |
| 8 2 −1 | 1.5697 | 58.78 | 4 | 80.1 | 6.8 | 2.4 | 0.0 |
| 4 0 −3 | 1.5559 | 59.35 | 2 | 99.6 | 5.1 | 20.3 | 0.5 |
| 8 2 1 | 1.5543 | 59.42 | 4 | 41.8 | 1.8 | 10.5 | 0.3 |
| 10 2 0 | 1.5533 | 59.46 | 4 | 139.0 | 19.9 | 52.1 | 6.8 |
| 11 1 2 | 1.5405 | 60.00 | 4 | 44.3 | 2.0 | 3.9 | 0.0 |
| 6 0 −3 | 1.5125 | 61.23 | 2 | 92.8 | 4.1 | 22.9 | 0.6 |
| 10 2 −1 | 1.4848 | 62.50 | 4 | 89.7 | 7.4 | 22.0 | 1.1 |
| 17 1 0 | 1.4729 | 63.07 | 4 | 68.8 | 4.3 | 2.6 | 0.0 |
| 13 1 −2 | 1.4712 | 63.15 | 4 | 67.3 | 4.1 | 0.9 | 0.0 |
| 2 2 2 | 1.4693 | 63.24 | 4 | 59.6 | 3.2 | 5.2 | 0.1 |
| 10 2 1 | 1.4685 | 63.27 | 4 | 63.8 | 3.6 | 4.2 | 0.0 |
| 1 1 −3 | 1.4632 | 63.53 | 4 | 57.3 | 2.9 | 7.5 | 0.1 |
| 4 2 −2 | 1.4534 | 64.01 | 4 | 89.8 | 7.0 | 20.1 | 0.9 |
| 18 0 −1 | 1.4531 | 64.03 | 2 | 74.9 | 2.4 | 4.4 | 0.0 |
| 3 1 −3 | 1.4511 | 64.12 | 4 | 82.7 | 5.9 | 11.7 | 0.3 |
| 4 2 2 | 1.4412 | 64.62 | 4 | 109.6 | 10.3 | 14.7 | 0.5 |
| 3 1 3 | 1.4374 | 64.81 | 4 | 80.0 | 5.4 | 14.7 | 0.5 |
| 13 1 2 | 1.4310 | 65.14 | 4 | 109.7 | 10.1 | 21.3 | 1.0 |
| 18 0 1 | 1.4259 | 65.40 | 2 | 77.2 | 2.5 | 15.0 | 0.2 |
| 5 1 −3 | 1.4235 | 65.52 | 4 | 60.3 | 3.0 | 3.9 | 0.0 |
| 6 2 −2 | 1.4165 | 65.89 | 4 | 40.5 | 1.3 | 8.9 | 0.2 |
| 16 0 −2 | 1.4044 | 66.52 | 2 | 88.2 | 3.1 | 38.3 | 1.6 |
| 5 1 3 | 1.4021 | 66.65 | 4 | 100.0 | 8.0 | 12.6 | 0.3 |
| 6 2 2 | 1.3995 | 66.79 | 4 | 153.7 | 18.8 | 58.5 | 7.2 |
| 10 0 −3 | 1.3899 | 67.31 | 2 | 73.3 | 2.1 | 19.8 | 0.4 |
| 12 2 1 | 1.3811 | 67.80 | 4 | 98.8 | 7.5 | 14.2 | 0.4 |
| 8 2 −2 | 1.3681 | 68.53 | 4 | 99.9 | 7.5 | 43.7 | 3.9 |
| 15 1 −2 | 1.3661 | 68.65 | 4 | 153.9 | 17.8 | 44.4 | 4.0 |
| 16 0 2 | 1.3616 | 68.91 | 2 | 102.4 | 3.9 | 55.4 | 3.1 |
| 20 0 0 | 1.3590 | 69.06 | 2 | 64.3 | 1.5 | 15.7 | 0.2 |
| 7 1 3 | 1.3555 | 69.26 | 4 | 94.8 | 6.6 | 13.8 | 0.4 |
| 8 2 2 | 1.3478 | 69.71 | 4 | 92.1 | 6.2 | 61.8 | 7.6 |

### Limits

As a test, six supercells were drawn from the harmonic phonons' own distribution of displacements, with zero-point motion. This is the rms force that the harmonic constants miss in them, as a share of the whole, at the first of 100, 300 and 600 K where it passes 40%. The test's supercell is smaller than the phonons', and has harmonic constants of its own. A large share need not shift an element's mean frequency much.

| T (K) | All atoms of S5 | Si | Ni | In |
| --- | --- | --- | --- | --- |
| 600 | 46% | 45% | 46% | 50% |

Texture, absorption, anomalous scattering and diffuse scattering are left out. Neutrons are strongly absorbed by natural In, and that absorption is left out. In S5 46% of the rms force at 600 K isn't harmonic, so its values at that temperature and above are rough. No separate long-range electric term is added to the phonons, so the splitting of longitudinal from transverse optical modes is missing at Γ and rough near it.

DFT did not finish relaxing S5, so its peaks' angles, and their shifts in the learned potential's cell, are for a cell that isn't at DFT's minimum.

## Local structure and the atoms' vibrations of polymorph S5

The phonons here are calculated in the learned interatomic potential that was used for the structure search.

Total scattering and X-ray absorption fine structure see distances between atoms, blurred by vibration. Neighbours tend to move together, so the blur is less than their separate motions would give. For two atoms joined by the unit vector d, the mean square relative displacement is σ² = d·U₁·d + d·U₂·d − 2⟨(d·u₁)(d·u₂)⟩, where U is an atom's own mean square displacement and the last term is summed over all the phonons with their phases.

### Polymorph S5

The phonons are the learned potential's, from a supercell of 2768 atoms and a mesh of 16×14×4 wave vectors. Distances are those of its static structure, with no thermal expansion.

#### Near contacts

Each row is a set of contacts that symmetry makes equal, in the first shell of its two elements. Two elements are listed if their shortest distance is within 1.25 times the larger of their nearest-neighbour distances. A shell ends at the widest gap in their distances that begins within 1.35 times the shortest. σ² is in Å². The last column is the share of the two atoms' separate motion at 300 K that their moving together removes.

| Pair | Length (Å) | In the primitive cell | σ² at 20 K | σ² at 100 K | σ² at 200 K | σ² at 300 K | σ² at 450 K | σ² at 600 K | Correlation |
| --- | --- | --- | --- | --- | --- | --- | --- | --- | --- |
| Si–Si | 2.590 | 4 | 0.0039 | 0.0043 | 0.0056 | 0.0073 | 0.0102 | 0.0133 | 45% |
| Si–Si | 2.716 | 1 | 0.0048 | 0.0056 | 0.0078 | 0.0107 | 0.0152 | 0.0200 | 23% |
| Si–Si | 2.740 | 2 | 0.0045 | 0.0051 | 0.0069 | 0.0092 | 0.0131 | 0.0171 | 40% |
| Si–Si | 2.850 | 1 | 0.0067 | 0.0093 | 0.0149 | 0.0212 | 0.0310 | 0.0410 | 5% |
| Si–Ni | 2.309 | 2 | 0.0029 | 0.0032 | 0.0041 | 0.0054 | 0.0075 | 0.0098 | 60% |
| Si–Ni | 2.324 | 4 | 0.0029 | 0.0032 | 0.0042 | 0.0055 | 0.0077 | 0.0100 | 50% |
| Si–Ni | 2.337 | 4 | 0.0031 | 0.0035 | 0.0047 | 0.0062 | 0.0087 | 0.0114 | 55% |
| Si–Ni | 2.339 | 4 | 0.0032 | 0.0035 | 0.0046 | 0.0062 | 0.0087 | 0.0113 | 58% |
| Si–Ni | 2.341 | 2 | 0.0031 | 0.0034 | 0.0044 | 0.0059 | 0.0082 | 0.0107 | 56% |
| Si–Ni | 2.350 | 2 | 0.0030 | 0.0032 | 0.0042 | 0.0056 | 0.0078 | 0.0101 | 47% |
| Si–Ni | 2.364 | 4 | 0.0033 | 0.0039 | 0.0054 | 0.0073 | 0.0104 | 0.0136 | 50% |
| Si–Ni | 2.420 | 2 | 0.0034 | 0.0039 | 0.0053 | 0.0072 | 0.0103 | 0.0134 | 40% |
| Si–Ni | 2.431 | 4 | 0.0035 | 0.0042 | 0.0061 | 0.0084 | 0.0120 | 0.0158 | 37% |
| Si–Ni | 2.435 | 2 | 0.0034 | 0.0040 | 0.0057 | 0.0077 | 0.0110 | 0.0144 | 28% |
| Si–Ni | 2.470 | 2 | 0.0037 | 0.0045 | 0.0067 | 0.0092 | 0.0132 | 0.0174 | 27% |
| Si–Ni | 2.694 | 2 | 0.0073 | 0.0132 | 0.0237 | 0.0347 | 0.0514 | 0.0683 | −7% |
| In–Si | 2.722 | 2 | 0.0032 | 0.0038 | 0.0055 | 0.0076 | 0.0109 | 0.0143 | 55% |
| In–Si | 2.937 | 4 | 0.0037 | 0.0053 | 0.0085 | 0.0121 | 0.0176 | 0.0232 | 37% |
| In–Si | 3.383 | 2 | 0.0037 | 0.0056 | 0.0092 | 0.0131 | 0.0192 | 0.0254 | 21% |
| Ni–Ni | 2.386 | 2 | 0.0019 | 0.0020 | 0.0025 | 0.0033 | 0.0045 | 0.0058 | 54% |
| Ni–Ni | 2.485 | 2 | 0.0023 | 0.0026 | 0.0035 | 0.0048 | 0.0068 | 0.0089 | 59% |
| Ni–Ni | 2.534 | 4 | 0.0027 | 0.0032 | 0.0047 | 0.0065 | 0.0094 | 0.0124 | 59% |
| Ni–Ni | 2.598 | 2 | 0.0029 | 0.0035 | 0.0054 | 0.0075 | 0.0109 | 0.0143 | 43% |
| In–Ni | 2.675 | 2 | 0.0026 | 0.0034 | 0.0056 | 0.0079 | 0.0116 | 0.0153 | 45% |
| In–Ni | 2.771 | 4 | 0.0033 | 0.0051 | 0.0088 | 0.0127 | 0.0188 | 0.0249 | 43% |
| In–Ni | 2.898 | 2 | 0.0048 | 0.0099 | 0.0183 | 0.0270 | 0.0402 | 0.0534 | 17% |
| In–In | 2.961 | 2 | 0.0023 | 0.0036 | 0.0063 | 0.0092 | 0.0136 | 0.0180 | 48% |
| In–In | 2.984 | 4 | 0.0027 | 0.0045 | 0.0080 | 0.0116 | 0.0173 | 0.0229 | 65% |
| In–In | 3.101 | 2 | 0.0032 | 0.0063 | 0.0115 | 0.0170 | 0.0253 | 0.0336 | 52% |
| In–In | 3.331 | 4 | 0.0038 | 0.0085 | 0.0161 | 0.0238 | 0.0355 | 0.0473 | 26% |

Where a shell is narrow, a measurement sees its thermal σ² and the static variance of its lengths added together. By kind, and split at any gap of over 0.2 Å, these are:

| Pair | Contacts in the primitive cell | Mean length (Å) | Static variance (Å²) | Thermal σ² at 20 K (Å²) | At 300 K | Range of lengths (Å) | Range of σ² at 300 K |
| --- | --- | --- | --- | --- | --- | --- | --- |
| Si–Si | 8 | 2.676 | 0.0087 | 0.0045 | 0.0100 | 2.590 to 2.850 | 0.0073 to 0.0212 |
| Si–Ni from 2.31 Å | 32 | 2.370 | 0.0023 | 0.0032 | 0.0068 | 2.309 to 2.470 | 0.0054 to 0.0092 |
| Si–Ni from 2.69 Å | 2 | 2.694 | 0.0000 | 0.0073 | 0.0347 | 2.694 to 2.694 | 0.0347 to 0.0347 |
| In–Si from 2.72 Å | 2 | 2.722 | 0.0000 | 0.0032 | 0.0076 | 2.722 to 2.722 | 0.0076 to 0.0076 |
| In–Si from 2.94 Å | 4 | 2.937 | 0.0000 | 0.0037 | 0.0121 | 2.937 to 2.937 | 0.0121 to 0.0121 |
| In–Si from 3.38 Å | 2 | 3.383 | 0.0000 | 0.0037 | 0.0131 | 3.383 to 3.383 | 0.0131 to 0.0131 |
| Ni–Ni | 10 | 2.507 | 0.0050 | 0.0025 | 0.0057 | 2.386 to 2.598 | 0.0033 to 0.0075 |
| In–Ni | 8 | 2.779 | 0.0063 | 0.0035 | 0.0151 | 2.675 to 2.898 | 0.0079 to 0.0270 |
| In–In from 2.96 Å | 8 | 3.008 | 0.0030 | 0.0027 | 0.0124 | 2.961 to 3.101 | 0.0092 to 0.0170 |
| In–In from 3.33 Å | 4 | 3.331 | 0.0000 | 0.0038 | 0.0238 | 3.331 to 3.331 | 0.0238 to 0.0238 |

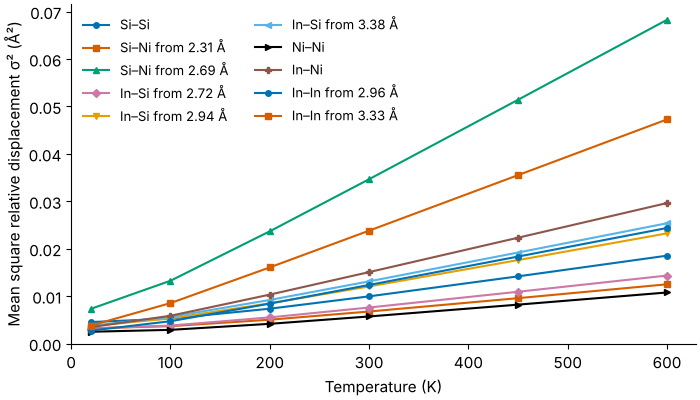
The mean σ² of each kind of near contact in S5. A stiff bond has a small value that rises slowly.

#### Pair distribution

Every pair within 13.5 Å adds a Gaussian of variance σ² at its distance. With ρᵢⱼ(r) the pairs of two elements per Å and per atom, each counted from both of its atoms, ρ the atoms per Å³ and w an element's weight, G(r) = Σ wᵢ·wⱼ·ρᵢⱼ(r)/(⟨w⟩²·r) − 4πr·ρ. Here ρ = 1/14.983. For X-rays w is taken as the atomic number, and for neutrons it is the natural element's scattering length in pymatgen's table. At 300 K, in 1/Å²:

| r (Å) | X-rays | neutrons |
| --- | --- | --- |
| 1.20 | −1.01 | −1.01 |
| 1.30 | −1.09 | −1.09 |
| 1.40 | −1.17 | −1.17 |
| 1.50 | −1.26 | −1.26 |
| 1.60 | −1.34 | −1.34 |
| 1.70 | −1.43 | −1.43 |
| 1.80 | −1.51 | −1.51 |
| 1.90 | −1.59 | −1.59 |
| 2.00 | −1.68 | −1.68 |
| 2.10 | −1.73 | −1.69 |
| 2.20 | −1.12 | −0.34 |
| 2.30 | 1.44 | 5.17 |
| 2.40 | 2.50 | 7.91 |
| 2.50 | 1.34 | 5.51 |
| 2.60 | 0.84 | 2.85 |
| 2.70 | 0.78 | 0.50 |
| 2.80 | 0.87 | −0.56 |
| 2.90 | 1.80 | −1.08 |
| 3.00 | 1.97 | −1.49 |
| 3.10 | 0.40 | −1.94 |
| 3.20 | −0.61 | −2.03 |
| 3.30 | −0.72 | −1.81 |
| 3.40 | −0.90 | −1.63 |
| 3.50 | −1.34 | −1.53 |
| 3.60 | −1.35 | −0.92 |
| 3.70 | −0.78 | 0.36 |
| 3.80 | −0.50 | 1.01 |
| 3.90 | −0.86 | 0.15 |
| 4.00 | −0.71 | −0.21 |
| 4.10 | 0.13 | 0.95 |
| 4.20 | 0.56 | 1.93 |
| 4.30 | 1.12 | 3.46 |
| 4.40 | 2.12 | 5.15 |
| 4.50 | 2.69 | 4.99 |
| 4.60 | 2.45 | 2.89 |
| 4.70 | 1.96 | 1.29 |
| 4.80 | 0.96 | 0.00 |
| 4.90 | −0.69 | −1.94 |
| 5.00 | −1.90 | −2.81 |
| 5.10 | −2.54 | −3.02 |
| 5.20 | −2.83 | −2.97 |
| 5.30 | −2.74 | −2.90 |
| 5.40 | −2.21 | −2.38 |
| 5.50 | −1.61 | −1.22 |
| 5.60 | −1.19 | −0.02 |
| 5.70 | −0.56 | 1.00 |
| 5.80 | 0.51 | 2.02 |
| 5.90 | 1.38 | 2.00 |
| 6.00 | 2.36 | 2.16 |
| 6.10 | 3.22 | 2.79 |
| 6.20 | 2.72 | 1.88 |
| 6.30 | 1.51 | 0.67 |
| 6.40 | 0.46 | 0.18 |
| 6.50 | 0.00 | 0.38 |
| 6.60 | −0.07 | 0.33 |
| 6.70 | 0.12 | 0.18 |
| 6.80 | 0.41 | 0.24 |
| 6.90 | 0.38 | −0.26 |
| 7.00 | −0.21 | −1.49 |
| 7.10 | −0.78 | −2.13 |
| 7.20 | −1.04 | −2.04 |
| 7.30 | −1.11 | −1.81 |
| 7.40 | −1.03 | −1.45 |
| 7.50 | −0.99 | −1.16 |
| 7.60 | −1.40 | −1.69 |
| 7.70 | −1.84 | −2.02 |
| 7.80 | −1.20 | −0.19 |
| 7.90 | 0.11 | 2.51 |
| 8.00 | 1.01 | 3.67 |

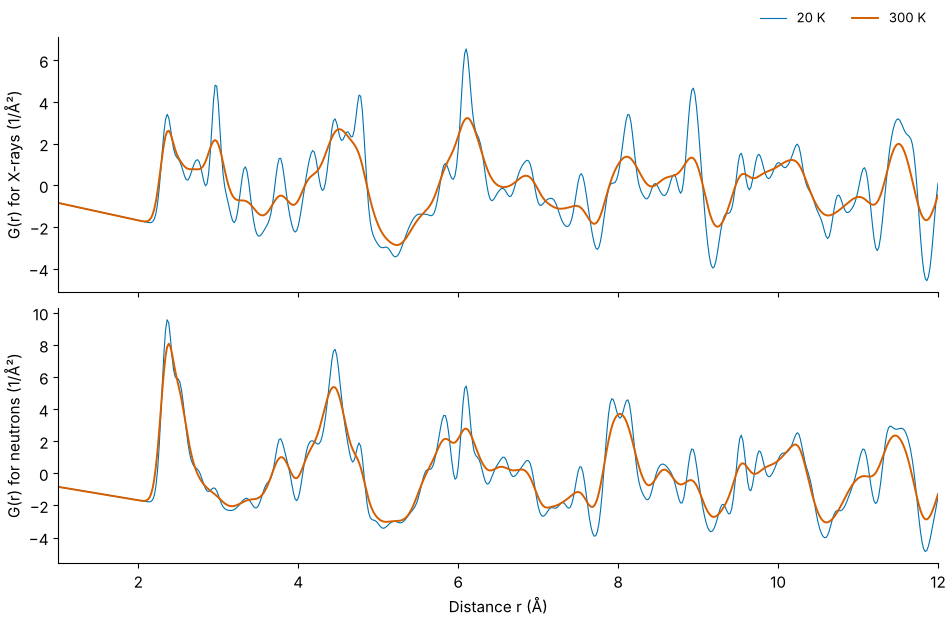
The reduced pair distribution function of S5 at 20 and 300 K, weighted for X-rays and for neutrons. The peaks' widths come from harmonic vibration alone, with no instrument's blur.

#### Kinetic energies and isotopes

An atom's kinetic energy K is half of its share of every mode's energy, and its mean force constant is its mass times its mean square angular frequency. K exceeds the classical 3kT/2 by an amount that, when hot, goes as the force constant over the mass, so among one element's sites the stiffest draws the heavy isotopes most. Modes too soft to count elsewhere are given their classical energy here. For a nominal isotope one unit heavier than the element's mean mass m, whether or not it has one, ln β = (K/kT − 3/2)/(m + 1), to first order in the mass. For the first site below at 300 K that is (44.848/25.852 − 1.5)/(28.09 + 1) = 8.07×10⁻³. Between two phases at equilibrium the difference of their 1000 ln β is the vibrational part of the fractionation, per thousand. In the heaviest elements the nucleus's size matters more.

| Element | Atoms | Nearest neighbour (Å) | K at 20 K (meV) | K at 300 K | K at 600 K | Force constant (N/m) | 1000 ln β at 300 K | At 600 K |
| --- | --- | --- | --- | --- | --- | --- | --- | --- |
| Si | 2 | 2.324 | 25.614 | 44.848 | 80.689 | 141 | 8.07 | 2.08 |
| Si | 2 | 2.339 | 27.713 | 45.515 | 81.027 | 156 | 8.96 | 2.31 |
| Si | 2 | 2.309 | 26.536 | 45.059 | 80.789 | 145 | 8.35 | 2.15 |
| Ni | 2 | 2.337 | 18.319 | 42.003 | 79.200 | 154 | 2.09 | 0.53 |
| Ni | 1 | 2.324 | 19.684 | 42.689 | 79.564 | 189 | 2.53 | 0.65 |
| Ni | 1 | 2.364 | 19.591 | 42.659 | 79.546 | 187 | 2.51 | 0.64 |
| Ni | 2 | 2.309 | 15.146 | 41.173 | 78.775 | 114 | 1.55 | 0.39 |
| In | 2 | 2.722 | 8.616 | 39.538 | 77.938 | 70 | 0.25 | 0.06 |
| In | 2 | 2.675 | 9.536 | 39.672 | 78.006 | 82 | 0.30 | 0.08 |

### Limits

As a test, six supercells were drawn from the harmonic phonons' own distribution of displacements, with zero-point motion. This is the rms force that the harmonic constants miss in them, as a share of the whole, at the first of 100, 300 and 600 K where it passes 40%. The test's supercell is smaller than the phonons', and has harmonic constants of its own. A large share need not shift an element's mean frequency much.

| T (K) | All atoms of S5 | Si | Ni | In |
| --- | --- | --- | --- | --- |
| 600 | 46% | 45% | 46% | 50% |

The motion is harmonic, so the peaks are symmetric. These values have no error bar of their own. In S5 46% of the rms force at 600 K isn't harmonic, so its values at that temperature and above are rough. No separate long-range electric term is added to the phonons, so the splitting of longitudinal from transverse optical modes is missing at Γ and rough near it. Neutrons are strongly absorbed by natural In, and that absorption is left out.

## Optical properties of In2Ni3Si3 in polymorph S5

It is one ordered structure, in space group C2/m.

#### Set-up

The cell has 16 atoms, and these vectors in Å, which fix the axes x, y and z and all fractional coordinates: a₁ = (0.0000, 3.7679, 0.0000); a₂ = (-0.1766, 0.0000, 4.7412); a₃ = (13.4756, -1.8839, 0.0201). The ground state is that of r²SCAN+rVV10 in VASP, at 600 eV on a 9×7×3 mesh, with 184 valence electrons.

(This output is printed above, under “Charges and bonding of In2Ni3Si3 in polymorph S5”.)

Its density was then held while many empty bands were found on other meshes. ε₂ is the sum of the squared dipoles of all the vertical transitions at each energy, broadened by Gaussians of 0.2 eV, and ε₁ follows from it by the Kramers–Kronig relation. This treats electrons and holes as independent, so it has no excitons, no local fields and no transitions that need a phonon. These are the optical run's main settings.

```
ENCUT = 600
NBANDS = 175
ISMEAR = 0
SIGMA = 0.2
METAGGA = R2SCAN
LUSE_VDW = True
BPARAM = 11.95
CPARAM = 0.0093
ICHARG = 11
LOPTICS = True
OMEGAMAX = 120
NEDOS = 12001
CSHIFT = 0.01
```

#### Convergence

Bands cross the Fermi level, so there is no gap, and the free electrons screen light with a plasma energy ωp, which their velocities at the Fermi level set. The run has no spin. Magnetic order or a larger cell, which it doesn't allow, could open a gap. A run is complete up to its top band's lowest level, measured from the Fermi level, and VASP rounds the number of bands up to suit its processors.

On the 8×6×3 mesh VASP gives this tensor of ωp², in eV²:

```
 plasma frequency squared (from intraband transitions)
      11.137      -0.000      -0.678
      -0.000      37.758      -0.000
      -0.678      -0.000      12.192
```

On the 8×7×3 mesh VASP gives this tensor of ωp², in eV²:

```
 plasma frequency squared (from intraband transitions)
      11.696      -0.000       0.868
      -0.000      33.211       0.000
       0.868       0.000      12.897
```

On the 9×7×3 mesh VASP gives this tensor of ωp², in eV²:

```
 plasma frequency squared (from intraband transitions)
      10.387      -0.000       0.863
      -0.000      38.234      -0.000
       0.863      -0.000      14.381
```

| Mesh | Distinct points | Bands | Complete to (eV) | ωp² along x (eV²) | Along y | Along z |
| --- | --- | --- | --- | --- | --- | --- |
| 8×6×3 | 74 | 176 | 21.78 | 11.14 | 37.76 | 12.19 |
| 8×7×3 | 85 | 176 | 21.97 | 11.70 | 33.21 | 12.90 |
| 9×7×3 | 85 | 176 | 21.9 | 10.39 | 38.23 | 14.38 |

A metal's sums are rough, so the meshes are averaged. The free electrons add −ωp² / (ω (ω + iγ)) to the tensor, with an assumed damping γ of 0.1 eV. VASP's mean ωp² is 20.210 eV², whose root is 4.50 eV.

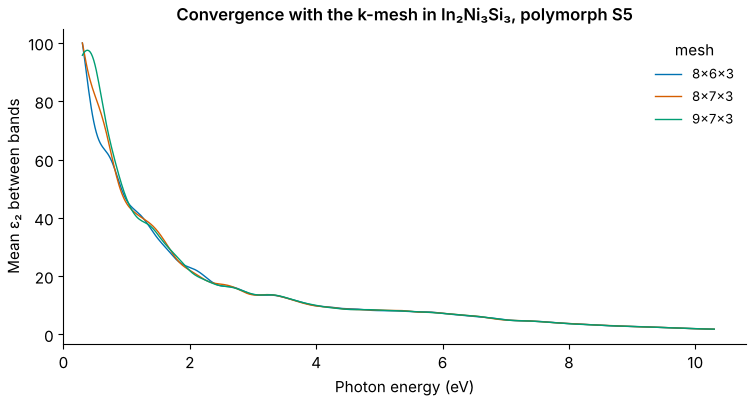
The mean ε₂ of transitions between bands on each k-mesh, as calculated, with no shift and no further smoothing.

#### The spectrum

These are rows of VASP's imaginary part, every 0.1 eV and then every 0.5, on the 9×7×3 mesh, which has only the transitions between bands.

```
  frequency dependent IMAGINARY DIELECTRIC FUNCTION (independent particle, no local field effects) density-density
     E(ev)      X         Y         Z        XY        YZ        ZX
    0.100000   61.138211   76.400104   27.245588   -0.000000   -0.000000    0.912165
    0.200000   95.003467  108.316168   54.227077   -0.000000   -0.000000   -0.038627
    0.300000  100.750321  103.374120   83.183607   -0.000000   -0.000000   -4.843299
    0.400000   94.498113   89.891802  107.707196    0.000000   -0.000000  -10.359948
    0.500000   86.215763   77.387176  113.725371    0.000000   -0.000000  -11.668672
    0.600000   77.793679   66.739328   99.599834    0.000000   -0.000000   -9.468054
    0.700000   69.994576   60.945083   78.946778    0.000000   -0.000000   -7.802884
    0.800000   63.437379   57.262134   61.795556    0.000000   -0.000000   -7.003106
    0.900000   58.557980   50.694741   49.609807    0.000000   -0.000000   -4.253717
    1.000000   55.037719   42.371832   42.144984    0.000000    0.000000    0.322081
    1.100000   51.997843   35.862789   38.282589    0.000000    0.000000    3.546983
    1.200000   49.873090   32.266704   36.423651    0.000000    0.000000    4.095782
    1.300000   48.732343   30.416200   35.682254    0.000000    0.000000    3.218887
    1.400000   46.682268   28.656122   34.825914    0.000000    0.000000    2.286213
    1.500000   42.694349   26.638383   32.994398    0.000000    0.000000    1.931375
    1.600000   38.027509   24.778581   31.084764    0.000000    0.000000    2.131936
    1.700000   34.001817   22.914824   29.810693    0.000000    0.000000    2.347463
    1.800000   30.889231   20.854378   28.197312    0.000000    0.000000    1.968666
    1.900000   28.247740   18.846365   25.516623    0.000000    0.000000    0.935521
    2.000000   25.558991   17.282072   22.753410    0.000000    0.000000   -0.198922
    2.100000   22.975171   16.358646   21.193084    0.000000   -0.000000   -0.988307
    2.200000   20.835003   15.861447   20.588233    0.000000   -0.000000   -1.475803
    2.300000   19.006092   15.483956   19.866606    0.000000   -0.000000   -1.805157
    2.400000   17.400508   15.230564   18.989628    0.000000   -0.000000   -1.969711
    2.500000   16.359247   15.187148   18.478962    0.000000   -0.000000   -2.017237
    2.600000   16.188076   15.062031   17.990204    0.000000   -0.000000   -2.044824
    2.700000   16.624483   14.428634   16.923844    0.000000   -0.000000   -1.963541
    2.800000   16.922045   13.416108   15.517010    0.000000   -0.000000   -1.651622
    2.900000   16.556738   12.528549   14.343466    0.000000   -0.000000   -1.232217
    3.000000   15.861111   11.971069   13.629920    0.000000   -0.000000   -0.917162
    3.100000   15.557199   11.724108   13.331529    0.000000   -0.000000   -0.734552
    3.200000   15.714578   11.793706   13.238519    0.000000   -0.000000   -0.542495
    3.300000   15.807922   11.948311   13.035601    0.000000   -0.000000   -0.300913
    3.400000   15.510683   11.843731   12.583486    0.000000   -0.000000   -0.178209
    3.500000   14.843641   11.440294   12.035995    0.000000   -0.000000   -0.268841
    3.600000   13.924745   10.879706   11.578276    0.000000   -0.000000   -0.441772
    3.700000   12.945904   10.252322   11.197088    0.000000   -0.000000   -0.527191
    3.800000   12.137237    9.681872   10.804385    0.000000   -0.000000   -0.458416
    3.900000   11.546169    9.287186   10.367944    0.000000   -0.000000   -0.266414
    4.000000   11.028254    8.976415    9.914396    0.000000    0.000000   -0.006367
    4.100000   10.528581    8.624816    9.561637    0.000000    0.000000    0.279441
    4.200000   10.082004    8.309364    9.396757    0.000000    0.000000    0.506608
    4.300000    9.614073    8.122619    9.320736    0.000000    0.000000    0.587939
    4.400000    9.105564    8.050961    9.188138    0.000000    0.000000    0.556685
    4.500000    8.741783    8.064591    8.991683    0.000000    0.000000    0.513764
    4.600000    8.635013    8.119604    8.824821    0.000000    0.000000    0.482724
    4.700000    8.644016    8.165296    8.779186    0.000000    0.000000    0.440143
    4.800000    8.553475    8.194310    8.835717    0.000000    0.000000    0.390274
    4.900000    8.290021    8.217729    8.873182    0.000000    0.000000    0.348706
    5.000000    7.959061    8.236251    8.844401   -0.000000    0.000000    0.342404
    5.100000    7.695590    8.262253    8.808179   -0.000000    0.000000    0.401050
    5.200000    7.513787    8.309888    8.793636   -0.000000    0.000000    0.519837
    5.300000    7.362618    8.325105    8.751994   -0.000000    0.000000    0.670482
    5.400000    7.210723    8.210560    8.662117   -0.000000    0.000000    0.797713
    5.500000    7.026340    7.995870    8.598399   -0.000000    0.000000    0.799657
    5.600000    6.790264    7.863545    8.629250   -0.000000    0.000000    0.613416
    5.700000    6.526530    7.910966    8.644728   -0.000000    0.000000    0.323618
    5.800000    6.290547    8.008311    8.449621   -0.000000    0.000000    0.097121
    5.900000    6.141808    7.984867    8.079676   -0.000000    0.000000    0.000161
    6.000000    6.063558    7.830946    7.775293   -0.000000   -0.000000   -0.022458
    6.100000    5.937014    7.606040    7.647334   -0.000000   -0.000000   -0.033206
    6.200000    5.691812    7.350993    7.584838   -0.000000   -0.000000   -0.058649
    6.300000    5.417434    7.130946    7.467320   -0.000000   -0.000000   -0.089321
    6.400000    5.246684    6.938378    7.298525   -0.000000   -0.000000   -0.114293
    6.500000    5.192435    6.680497    7.094223   -0.000000   -0.000000   -0.138517
    6.600000    5.147564    6.352423    6.809074   -0.000000   -0.000000   -0.143457
    6.700000    5.015614    6.048927    6.420909   -0.000000   -0.000000   -0.115959
    6.800000    4.803694    5.807402    5.973874   -0.000000   -0.000000   -0.084449
    6.900000    4.582955    5.551694    5.561479   -0.000000   -0.000000   -0.076404
    7.000000    4.408422    5.253177    5.273396   -0.000000   -0.000000   -0.092060
    7.100000    4.297780    5.041688    5.105294   -0.000000   -0.000000   -0.105643
    7.200000    4.237501    5.007429    4.983217   -0.000000   -0.000000   -0.084715
    7.300000    4.181037    5.038325    4.872139   -0.000000   -0.000000   -0.030328
    7.400000    4.087019    4.979015    4.755359   -0.000000    0.000000    0.020011
    7.500000    3.972838    4.820270    4.611417   -0.000000    0.000000    0.026408
    7.600000    3.873759    4.642038    4.462468   -0.000000   -0.000000   -0.022307
    7.700000    3.784378    4.461903    4.321385   -0.000000   -0.000000   -0.103500
    7.800000    3.686600    4.251308    4.161337   -0.000000   -0.000000   -0.173697
    7.900000    3.572029    4.028082    3.979951   -0.000000   -0.000000   -0.194949
    8.000000    3.445278    3.830995    3.804124   -0.000000   -0.000000   -0.164438
    8.100000    3.341705    3.671578    3.653280   -0.000000   -0.000000   -0.109564
    8.200000    3.291929    3.550772    3.537353   -0.000000   -0.000000   -0.064315
    8.300000    3.258318    3.455047    3.441956   -0.000000   -0.000000   -0.051926
    8.400000    3.185099    3.356315    3.316751   -0.000000   -0.000000   -0.073743
    8.500000    3.086419    3.249340    3.146466   -0.000000   -0.000000   -0.110557
    8.600000    3.017509    3.147046    2.988546   -0.000000   -0.000000   -0.131123
    8.700000    2.992405    3.036871    2.891404   -0.000000   -0.000000   -0.112994
    8.800000    2.974750    2.910420    2.833958    0.000000   -0.000000   -0.069894
    8.900000    2.928961    2.804842    2.763746    0.000000   -0.000000   -0.036567
    9.000000    2.845219    2.739245    2.667143    0.000000   -0.000000   -0.026423
    9.100000    2.737084    2.680507    2.584618    0.000000   -0.000000   -0.028079
    9.200000    2.635136    2.600547    2.542533    0.000000   -0.000000   -0.029378
    9.300000    2.560091    2.507410    2.503755    0.000000   -0.000000   -0.026561
    9.400000    2.495345    2.422274    2.437250    0.000000   -0.000000   -0.022400
    9.500000    2.407890    2.359851    2.368522    0.000000   -0.000000   -0.021746
    9.600000    2.302873    2.318322    2.310019   -0.000000   -0.000000   -0.028139
    9.700000    2.214512    2.265819    2.236620   -0.000000   -0.000000   -0.046502
    9.800000    2.150631    2.171725    2.138428   -0.000000   -0.000000   -0.074803
    9.900000    2.097015    2.057804    2.030569    0.000000   -0.000000   -0.095879
   10.000000    2.047375    1.967309    1.935675    0.000000   -0.000000   -0.093551
   10.100000    1.996848    1.905014    1.871620    0.000000   -0.000000   -0.067957
   10.200000    1.937034    1.847234    1.839420    0.000000   -0.000000   -0.033728
   10.300000    1.869244    1.778220    1.818951    0.000000   -0.000000   -0.010802
   10.500000    1.769194    1.642455    1.710667    0.000000   -0.000000   -0.008322
   11.000000    1.516088    1.530786    1.360623   -0.000000   -0.000000   -0.015638
   11.500000    1.296995    1.359769    1.308354   -0.000000   -0.000000   -0.006537
   12.000000    1.183989    1.184497    1.138074   -0.000000   -0.000000   -0.032763
   12.500000    1.043419    1.030905    0.983316    0.000000    0.000000    0.006137
   13.000000    0.897313    0.923763    0.895286   -0.000000    0.000000    0.032690
   13.500000    0.832112    0.844133    0.782211   -0.000000    0.000000    0.019580
   14.000000    0.771052    0.743850    0.755047    0.000000   -0.000000   -0.004868
   14.500000    0.716154    0.672024    0.685159    0.000000    0.000000    0.002372
   15.000000    0.687436    0.670017    0.640071    0.000000    0.000000    0.019388
   15.500000    0.717817    0.641560    0.696671    0.000000    0.000000    0.036089
   16.000000    0.711597    0.690570    0.693574    0.000000    0.000000    0.026996
   16.500000    0.687668    0.674832    0.648406    0.000000    0.000000    0.020417
   17.000000    0.648821    0.579987    0.639775    0.000000    0.000000    0.022475
   17.500000    0.595461    0.530565    0.556224    0.000000    0.000000    0.003491
   18.000000    0.563814    0.508350    0.524669    0.000000    0.000000    0.013333
   18.500000    0.539940    0.496070    0.538421    0.000000    0.000000    0.007832
   19.000000    0.496224    0.471110    0.486586    0.000000   -0.000000   -0.000805
   19.500000    0.471731    0.465449    0.472372    0.000000    0.000000    0.010501
   20.000000    0.458242    0.452820    0.467269    0.000000   -0.000000   -0.003641
   20.500000    0.458747    0.452080    0.436754    0.000000    0.000000   -0.000330
   21.000000    0.449514    0.432723    0.427649    0.000000   -0.000000   -0.000807
   21.500000    0.433154    0.410239    0.406913    0.000000    0.000000    0.003040
```

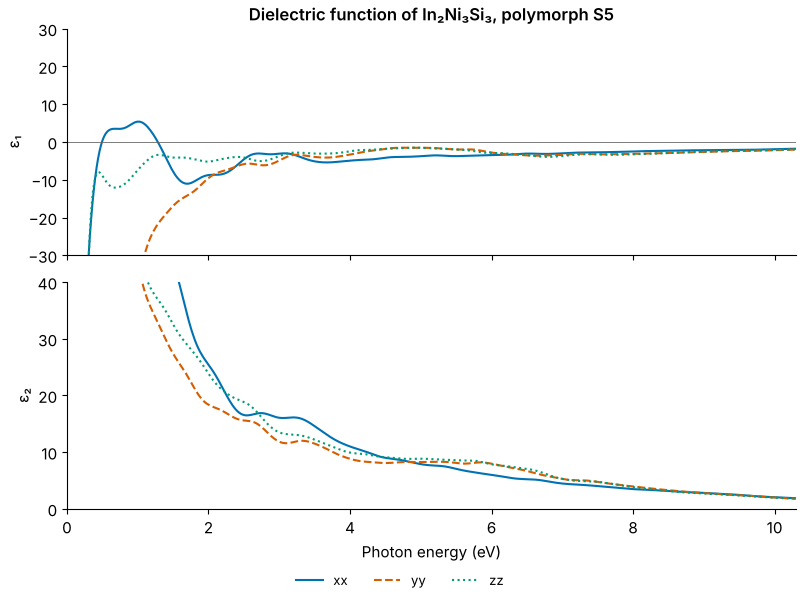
The real (top) and imaginary (bottom) diagonal parts of the dielectric tensor from independent transitions in r²SCAN+rVV10, with the free electrons' term. It is drawn from 0.1 eV, with the scales cut.

The table gives the tensor that results, in the axes above, each value as a mean over 0.02 eV. The complex index is n + ik = √ε, the absorption coefficient is α = 4πk/λ, and the reflectance face on is |(√ε − 1)/(√ε + 1)|². In the table n, k and α are those of the mean of the tensor's diagonal, and R is the mean over its three principal polarisations.

| Energy (eV) | ε₁ xx | ε₁ yy | ε₁ zz | ε₁ xz | ε₂ xx | ε₂ yy | ε₂ zz | ε₂ xz | n | k | α (1/µm) | R (%) |
| --- | --- | --- | --- | --- | --- | --- | --- | --- | --- | --- | --- | --- |
| 0.2 | -98.90 | -618.75 | -136.68 | -14.59 | 215.67 | 483.33 | 202.67 | 8.10 | 8.040 | 18.692 | 37.89 | 90.3 |
| 0.3 | -32.24 | -304.77 | -33.63 | -14.45 | 137.66 | 226.91 | 133.18 | -0.31 | 6.454 | 12.853 | 39.08 | 85.4 |
| 0.4 | -9.38 | -175.54 | -9.45 | -10.58 | 104.61 | 139.39 | 115.22 | -7.27 | 5.973 | 10.023 | 40.64 | 82.2 |
| 0.5 | 0.29 | -110.05 | -8.91 | -4.52 | 88.01 | 102.77 | 101.14 | -9.88 | 5.722 | 8.503 | 43.09 | 79.8 |
| 0.6 | 3.18 | -75.82 | -11.49 | 0.17 | 77.63 | 85.89 | 85.62 | -8.85 | 5.459 | 7.606 | 46.25 | 77.8 |
| 0.7 | 3.49 | -59.18 | -12.07 | 2.64 | 69.28 | 75.44 | 71.84 | -7.00 | 5.150 | 7.008 | 49.72 | 76.1 |
| 0.8 | 3.62 | -51.15 | -11.33 | 4.43 | 62.06 | 64.86 | 60.79 | -5.45 | 4.793 | 6.527 | 52.92 | 74.7 |
| 0.9 | 4.56 | -44.54 | -9.64 | 6.05 | 56.62 | 53.34 | 52.09 | -3.15 | 4.470 | 6.043 | 55.12 | 73.4 |
| 1.0 | 5.38 | -36.78 | -7.46 | 6.20 | 53.74 | 43.95 | 45.77 | -0.06 | 4.277 | 5.590 | 56.66 | 72.0 |
| 1.1 | 4.69 | -29.54 | -5.47 | 4.65 | 52.49 | 38.31 | 41.40 | 2.20 | 4.190 | 5.259 | 58.64 | 70.6 |
| 1.2 | 2.53 | -24.48 | -3.97 | 2.81 | 51.42 | 35.07 | 38.53 | 2.91 | 4.119 | 5.060 | 61.54 | 69.4 |
| 1.3 | -0.54 | -21.34 | -3.41 | 1.61 | 49.94 | 32.45 | 36.68 | 2.84 | 4.009 | 4.950 | 65.22 | 68.7 |
| 1.4 | -4.25 | -19.03 | -3.78 | 0.95 | 47.59 | 29.77 | 34.80 | 2.75 | 3.837 | 4.872 | 69.14 | 68.3 |
| 1.5 | -7.83 | -16.94 | -4.13 | 0.36 | 43.88 | 27.37 | 32.53 | 2.90 | 3.625 | 4.772 | 72.55 | 67.7 |
| 1.6 | -10.25 | -15.32 | -4.12 | -0.48 | 39.11 | 25.45 | 30.51 | 3.04 | 3.413 | 4.642 | 75.28 | 67.1 |
| 1.7 | -11.05 | -14.21 | -4.22 | -1.50 | 34.16 | 23.48 | 28.92 | 2.82 | 3.214 | 4.489 | 77.36 | 66.4 |
| 1.8 | -10.44 | -12.97 | -4.57 | -2.42 | 30.03 | 21.28 | 27.41 | 2.16 | 3.043 | 4.312 | 78.66 | 65.5 |
| 1.9 | -9.36 | -11.27 | -5.02 | -3.01 | 27.28 | 19.43 | 25.74 | 1.15 | 2.921 | 4.133 | 79.60 | 64.4 |
| 2.0 | -8.76 | -9.56 | -5.20 | -3.08 | 25.43 | 18.36 | 23.85 | -0.01 | 2.831 | 3.982 | 80.72 | 63.2 |
| 2.1 | -8.70 | -8.38 | -4.91 | -2.61 | 23.56 | 17.81 | 22.15 | -0.96 | 2.746 | 3.856 | 82.07 | 62.3 |
| 2.2 | -8.51 | -7.71 | -4.48 | -1.93 | 21.31 | 17.25 | 20.92 | -1.43 | 2.655 | 3.734 | 83.27 | 61.4 |
| 2.3 | -7.67 | -7.13 | -4.16 | -1.41 | 19.03 | 16.52 | 20.01 | -1.53 | 2.574 | 3.598 | 83.87 | 60.3 |
| 2.4 | -6.21 | -6.45 | -3.97 | -1.12 | 17.33 | 15.88 | 19.34 | -1.58 | 2.533 | 3.458 | 84.12 | 58.9 |
| 2.5 | -4.60 | -5.87 | -4.12 | -0.89 | 16.54 | 15.58 | 18.84 | -1.76 | 2.531 | 3.357 | 85.05 | 57.6 |
| 2.6 | -3.44 | -5.76 | -4.62 | -0.48 | 16.56 | 15.43 | 18.08 | -1.98 | 2.521 | 3.311 | 87.24 | 57.0 |
| 2.7 | -3.05 | -6.04 | -5.04 | 0.10 | 16.84 | 14.90 | 16.86 | -1.98 | 2.466 | 3.285 | 89.89 | 56.9 |
| 2.8 | -3.18 | -6.17 | -4.98 | 0.56 | 16.80 | 13.84 | 15.43 | -1.67 | 2.378 | 3.229 | 91.65 | 56.6 |
| 2.9 | -3.26 | -5.76 | -4.45 | 0.73 | 16.39 | 12.66 | 14.23 | -1.29 | 2.304 | 3.130 | 92.01 | 55.7 |
| 3.0 | -3.10 | -4.92 | -3.73 | 0.75 | 16.05 | 11.83 | 13.48 | -1.05 | 2.282 | 3.021 | 91.85 | 54.3 |
| 3.1 | -3.02 | -4.01 | -3.13 | 0.80 | 16.04 | 11.56 | 13.17 | -0.91 | 2.304 | 2.949 | 92.65 | 53.1 |
| 3.2 | -3.34 | -3.45 | -2.84 | 0.88 | 16.12 | 11.76 | 13.08 | -0.74 | 2.325 | 2.935 | 95.20 | 52.7 |
| 3.3 | -3.98 | -3.44 | -2.85 | 0.89 | 15.94 | 11.98 | 12.94 | -0.52 | 2.305 | 2.956 | 98.85 | 53.0 |
| 3.4 | -4.66 | -3.72 | -2.98 | 0.80 | 15.38 | 11.88 | 12.63 | -0.35 | 2.241 | 2.968 | 102.26 | 53.4 |
| 3.5 | -5.13 | -3.96 | -3.07 | 0.67 | 14.57 | 11.49 | 12.19 | -0.30 | 2.159 | 2.953 | 104.75 | 53.7 |
| 3.6 | -5.37 | -4.11 | -3.10 | 0.62 | 13.69 | 10.98 | 11.71 | -0.34 | 2.078 | 2.917 | 106.44 | 53.6 |
| 3.7 | -5.41 | -4.12 | -3.06 | 0.68 | 12.83 | 10.36 | 11.22 | -0.39 | 2.002 | 2.865 | 107.44 | 53.4 |
| 3.8 | -5.30 | -3.96 | -2.97 | 0.81 | 12.08 | 9.74 | 10.72 | -0.36 | 1.938 | 2.799 | 107.78 | 52.8 |
| 3.9 | -5.12 | -3.68 | -2.76 | 0.94 | 11.48 | 9.23 | 10.25 | -0.23 | 1.892 | 2.726 | 107.76 | 52.0 |
| 4.0 | -4.94 | -3.34 | -2.46 | 1.00 | 10.99 | 8.81 | 9.91 | -0.03 | 1.864 | 2.656 | 107.69 | 51.0 |
| 4.1 | -4.80 | -2.97 | -2.20 | 0.96 | 10.56 | 8.50 | 9.75 | 0.20 | 1.849 | 2.597 | 107.92 | 50.2 |
| 4.2 | -4.71 | -2.61 | -2.11 | 0.83 | 10.17 | 8.32 | 9.65 | 0.36 | 1.837 | 2.553 | 108.68 | 49.5 |
| 4.3 | -4.63 | -2.33 | -2.08 | 0.69 | 9.72 | 8.22 | 9.44 | 0.44 | 1.817 | 2.512 | 109.47 | 49.0 |
| 4.4 | -4.43 | -2.08 | -1.95 | 0.59 | 9.28 | 8.12 | 9.22 | 0.47 | 1.801 | 2.463 | 109.83 | 48.2 |
| 4.5 | -4.17 | -1.83 | -1.81 | 0.51 | 8.99 | 8.07 | 9.09 | 0.53 | 1.802 | 2.418 | 110.30 | 47.5 |
| 4.6 | -4.01 | -1.62 | -1.74 | 0.38 | 8.82 | 8.12 | 8.99 | 0.57 | 1.807 | 2.391 | 111.49 | 46.9 |
| 4.7 | -3.96 | -1.53 | -1.66 | 0.24 | 8.64 | 8.21 | 8.87 | 0.56 | 1.805 | 2.375 | 113.15 | 46.7 |
| 4.8 | -3.94 | -1.53 | -1.56 | 0.15 | 8.39 | 8.25 | 8.80 | 0.48 | 1.797 | 2.360 | 114.83 | 46.5 |
| 4.9 | -3.87 | -1.53 | -1.50 | 0.14 | 8.12 | 8.24 | 8.80 | 0.39 | 1.789 | 2.345 | 116.47 | 46.3 |
| 5.0 | -3.76 | -1.52 | -1.54 | 0.19 | 7.87 | 8.25 | 8.83 | 0.36 | 1.782 | 2.334 | 118.27 | 46.2 |
| 5.1 | -3.63 | -1.54 | -1.64 | 0.24 | 7.70 | 8.28 | 8.80 | 0.41 | 1.774 | 2.327 | 120.29 | 46.2 |
| 5.2 | -3.55 | -1.62 | -1.71 | 0.24 | 7.62 | 8.30 | 8.72 | 0.53 | 1.765 | 2.326 | 122.58 | 46.3 |
| 5.3 | -3.60 | -1.74 | -1.77 | 0.14 | 7.53 | 8.29 | 8.67 | 0.67 | 1.750 | 2.331 | 125.23 | 46.5 |
| 5.4 | -3.71 | -1.89 | -1.87 | -0.05 | 7.33 | 8.22 | 8.62 | 0.75 | 1.724 | 2.337 | 127.91 | 46.8 |
| 5.5 | -3.75 | -1.99 | -1.98 | -0.29 | 7.04 | 8.08 | 8.56 | 0.72 | 1.692 | 2.332 | 129.99 | 46.9 |
| 5.6 | -3.71 | -1.98 | -2.09 | -0.47 | 6.76 | 7.97 | 8.53 | 0.56 | 1.671 | 2.320 | 131.67 | 46.9 |
| 5.7 | -3.64 | -1.96 | -2.29 | -0.54 | 6.54 | 8.02 | 8.52 | 0.37 | 1.659 | 2.319 | 133.99 | 47.1 |
| 5.8 | -3.59 | -2.14 | -2.59 | -0.53 | 6.34 | 8.15 | 8.40 | 0.21 | 1.636 | 2.334 | 137.18 | 47.6 |
| 5.9 | -3.53 | -2.48 | -2.82 | -0.50 | 6.15 | 8.15 | 8.12 | 0.09 | 1.594 | 2.343 | 140.11 | 48.2 |
| 6.0 | -3.48 | -2.81 | -2.90 | -0.46 | 5.97 | 7.95 | 7.83 | -0.02 | 1.551 | 2.338 | 142.20 | 48.5 |
| 6.1 | -3.45 | -3.03 | -2.93 | -0.39 | 5.79 | 7.69 | 7.66 | -0.11 | 1.513 | 2.329 | 144.01 | 48.8 |
| 6.2 | -3.40 | -3.18 | -3.04 | -0.29 | 5.58 | 7.43 | 7.54 | -0.16 | 1.476 | 2.320 | 145.80 | 49.0 |
| 6.3 | -3.29 | -3.30 | -3.17 | -0.20 | 5.38 | 7.19 | 7.37 | -0.17 | 1.440 | 2.308 | 147.38 | 49.2 |
| 6.4 | -3.16 | -3.43 | -3.30 | -0.13 | 5.26 | 6.95 | 7.20 | -0.13 | 1.408 | 2.298 | 149.04 | 49.3 |
| 6.5 | -3.08 | -3.57 | -3.46 | -0.11 | 5.21 | 6.66 | 7.04 | -0.10 | 1.375 | 2.293 | 151.10 | 49.6 |
| 6.6 | -3.09 | -3.64 | -3.69 | -0.11 | 5.16 | 6.32 | 6.80 | -0.08 | 1.331 | 2.290 | 153.17 | 50.1 |
| 6.7 | -3.15 | -3.61 | -3.88 | -0.12 | 5.02 | 6.00 | 6.44 | -0.08 | 1.278 | 2.276 | 154.59 | 50.7 |
| 6.8 | -3.16 | -3.55 | -3.96 | -0.12 | 4.82 | 5.74 | 6.00 | -0.10 | 1.226 | 2.250 | 155.06 | 51.0 |
| 6.9 | -3.10 | -3.51 | -3.87 | -0.09 | 4.61 | 5.50 | 5.57 | -0.13 | 1.182 | 2.212 | 154.66 | 51.0 |
| 7.0 | -3.00 | -3.42 | -3.70 | -0.04 | 4.45 | 5.26 | 5.26 | -0.13 | 1.151 | 2.167 | 153.75 | 50.6 |
| 7.1 | -2.90 | -3.27 | -3.52 | 0.01 | 4.34 | 5.09 | 5.06 | -0.10 | 1.136 | 2.126 | 152.97 | 49.9 |
| 7.2 | -2.82 | -3.15 | -3.37 | 0.03 | 4.27 | 5.03 | 4.93 | -0.05 | 1.131 | 2.096 | 152.99 | 49.4 |
| 7.3 | -2.79 | -3.15 | -3.27 | 0.00 | 4.19 | 5.01 | 4.86 | 0.01 | 1.126 | 2.082 | 154.05 | 49.1 |
| 7.4 | -2.77 | -3.22 | -3.24 | -0.06 | 4.10 | 4.91 | 4.83 | 0.04 | 1.111 | 2.077 | 155.75 | 49.3 |
| 7.5 | -2.75 | -3.28 | -3.29 | -0.12 | 3.99 | 4.74 | 4.75 | 0.01 | 1.085 | 2.070 | 157.35 | 49.7 |
| 7.6 | -2.71 | -3.27 | -3.36 | -0.13 | 3.88 | 4.55 | 4.60 | -0.05 | 1.055 | 2.057 | 158.44 | 50.0 |
| 7.7 | -2.68 | -3.25 | -3.40 | -0.12 | 3.77 | 4.38 | 4.39 | -0.09 | 1.025 | 2.039 | 159.15 | 50.3 |
| 7.8 | -2.63 | -3.22 | -3.38 | -0.09 | 3.66 | 4.22 | 4.18 | -0.12 | 0.996 | 2.018 | 159.54 | 50.5 |
| 7.9 | -2.58 | -3.18 | -3.34 | -0.05 | 3.55 | 4.07 | 3.98 | -0.13 | 0.970 | 1.994 | 159.63 | 50.5 |
| 8.0 | -2.51 | -3.14 | -3.28 | -0.03 | 3.46 | 3.93 | 3.81 | -0.12 | 0.948 | 1.969 | 159.64 | 50.5 |
| 8.1 | -2.45 | -3.11 | -3.20 | -0.02 | 3.40 | 3.80 | 3.64 | -0.10 | 0.928 | 1.945 | 159.68 | 50.4 |
| 8.2 | -2.41 | -3.08 | -3.11 | -0.02 | 3.34 | 3.66 | 3.49 | -0.09 | 0.910 | 1.922 | 159.76 | 50.3 |
| 8.3 | -2.39 | -3.03 | -3.03 | -0.03 | 3.28 | 3.52 | 3.38 | -0.10 | 0.892 | 1.901 | 159.96 | 50.3 |
| 8.4 | -2.38 | -2.98 | -2.98 | -0.02 | 3.20 | 3.39 | 3.27 | -0.12 | 0.873 | 1.882 | 160.20 | 50.4 |
| 8.5 | -2.35 | -2.92 | -2.93 | 0.00 | 3.11 | 3.27 | 3.14 | -0.13 | 0.853 | 1.860 | 160.23 | 50.5 |
| 8.6 | -2.30 | -2.87 | -2.85 | 0.03 | 3.02 | 3.16 | 3.00 | -0.14 | 0.834 | 1.835 | 159.99 | 50.4 |
| 8.7 | -2.26 | -2.82 | -2.75 | 0.07 | 2.96 | 3.05 | 2.90 | -0.12 | 0.819 | 1.811 | 159.66 | 50.2 |
| 8.8 | -2.22 | -2.75 | -2.66 | 0.09 | 2.91 | 2.93 | 2.83 | -0.08 | 0.808 | 1.788 | 159.44 | 50.0 |
| 8.9 | -2.20 | -2.68 | -2.59 | 0.08 | 2.86 | 2.84 | 2.77 | -0.04 | 0.798 | 1.768 | 159.53 | 49.8 |
| 9.0 | -2.20 | -2.61 | -2.55 | 0.06 | 2.79 | 2.76 | 2.70 | -0.02 | 0.785 | 1.752 | 159.83 | 49.8 |
| 9.1 | -2.18 | -2.57 | -2.50 | 0.03 | 2.71 | 2.69 | 2.63 | -0.01 | 0.771 | 1.735 | 160.02 | 49.8 |
| 9.2 | -2.15 | -2.52 | -2.45 | 0.01 | 2.63 | 2.61 | 2.56 | -0.02 | 0.758 | 1.717 | 160.08 | 49.8 |
| 9.3 | -2.12 | -2.47 | -2.42 | 0.01 | 2.57 | 2.54 | 2.50 | -0.04 | 0.746 | 1.700 | 160.26 | 49.8 |
| 9.4 | -2.11 | -2.42 | -2.38 | 0.01 | 2.51 | 2.47 | 2.42 | -0.05 | 0.732 | 1.686 | 160.60 | 49.9 |
| 9.5 | -2.11 | -2.39 | -2.34 | 0.02 | 2.44 | 2.40 | 2.34 | -0.06 | 0.716 | 1.671 | 160.92 | 50.1 |
| 9.6 | -2.10 | -2.36 | -2.30 | 0.03 | 2.35 | 2.33 | 2.26 | -0.05 | 0.698 | 1.656 | 161.08 | 50.3 |
| 9.7 | -2.06 | -2.33 | -2.26 | 0.03 | 2.24 | 2.24 | 2.19 | -0.05 | 0.680 | 1.637 | 160.96 | 50.6 |
| 9.8 | -2.01 | -2.30 | -2.22 | 0.03 | 2.16 | 2.15 | 2.11 | -0.05 | 0.662 | 1.616 | 160.54 | 50.7 |
| 9.9 | -1.96 | -2.25 | -2.16 | 0.04 | 2.09 | 2.06 | 2.03 | -0.06 | 0.646 | 1.593 | 159.89 | 50.8 |
| 10.0 | -1.91 | -2.19 | -2.10 | 0.05 | 2.03 | 1.98 | 1.95 | -0.06 | 0.633 | 1.570 | 159.13 | 50.7 |
| 10.1 | -1.86 | -2.13 | -2.04 | 0.07 | 1.97 | 1.91 | 1.89 | -0.04 | 0.622 | 1.548 | 158.49 | 50.5 |
| 10.2 | -1.83 | -2.08 | -1.98 | 0.07 | 1.92 | 1.83 | 1.85 | -0.02 | 0.611 | 1.528 | 157.99 | 50.4 |
| 10.5 | -1.68 | -1.85 | -1.86 | 0.04 | 1.77 | 1.62 | 1.69 | 0.00 | 0.580 | 1.461 | 155.47 | 49.9 |
| 11.0 | -1.51 | -1.59 | -1.63 | 0.02 | 1.53 | 1.53 | 1.43 | -0.03 | 0.547 | 1.370 | 152.78 | 48.8 |
| 11.5 | -1.35 | -1.41 | -1.39 | 0.03 | 1.30 | 1.35 | 1.27 | -0.02 | 0.510 | 1.282 | 149.38 | 48.0 |
| 12.0 | -1.13 | -1.27 | -1.19 | 0.04 | 1.16 | 1.19 | 1.12 | -0.02 | 0.485 | 1.196 | 145.46 | 46.7 |
| 12.5 | -0.97 | -1.11 | -1.03 | 0.05 | 1.04 | 1.03 | 0.99 | 0.00 | 0.457 | 1.117 | 141.51 | 45.8 |
| 13.0 | -0.85 | -0.92 | -0.86 | 0.04 | 0.90 | 0.91 | 0.89 | 0.03 | 0.436 | 1.035 | 136.34 | 44.4 |
| 13.5 | -0.66 | -0.75 | -0.69 | 0.00 | 0.84 | 0.84 | 0.79 | 0.02 | 0.437 | 0.944 | 129.12 | 40.8 |
| 14.0 | -0.54 | -0.63 | -0.57 | 0.02 | 0.77 | 0.77 | 0.76 | 0.00 | 0.437 | 0.878 | 124.58 | 38.3 |
| 14.5 | -0.42 | -0.51 | -0.46 | 0.03 | 0.73 | 0.69 | 0.69 | 0.00 | 0.435 | 0.807 | 118.62 | 35.8 |
| 15.0 | -0.27 | -0.39 | -0.31 | 0.04 | 0.68 | 0.68 | 0.64 | 0.02 | 0.456 | 0.728 | 110.63 | 31.2 |
| 15.5 | -0.19 | -0.28 | -0.19 | 0.02 | 0.72 | 0.65 | 0.68 | 0.04 | 0.499 | 0.685 | 107.64 | 26.7 |
| 16.0 | -0.15 | -0.22 | -0.17 | 0.01 | 0.72 | 0.67 | 0.70 | 0.03 | 0.518 | 0.671 | 108.86 | 24.9 |
| 16.5 | -0.14 | -0.20 | -0.14 | -0.01 | 0.69 | 0.65 | 0.66 | 0.02 | 0.513 | 0.651 | 108.90 | 24.4 |
| 17.0 | -0.09 | -0.15 | -0.13 | -0.01 | 0.65 | 0.56 | 0.63 | 0.02 | 0.500 | 0.611 | 105.32 | 23.9 |
| 17.5 | -0.05 | -0.06 | -0.06 | 0.00 | 0.60 | 0.55 | 0.55 | 0.01 | 0.506 | 0.560 | 99.34 | 21.6 |
| 18.0 | -0.03 | -0.03 | -0.01 | -0.01 | 0.57 | 0.53 | 0.53 | 0.02 | 0.510 | 0.533 | 97.18 | 20.4 |
| 18.5 | 0.03 | 0.02 | 0.03 | -0.01 | 0.53 | 0.51 | 0.53 | 0.01 | 0.526 | 0.500 | 93.68 | 18.4 |
| 19.0 | 0.05 | 0.05 | 0.07 | 0.00 | 0.50 | 0.48 | 0.49 | 0.00 | 0.525 | 0.466 | 89.82 | 17.4 |
| 19.5 | 0.12 | 0.11 | 0.12 | -0.01 | 0.48 | 0.46 | 0.48 | 0.01 | 0.550 | 0.430 | 84.91 | 15.0 |
| 20.0 | 0.14 | 0.14 | 0.14 | -0.01 | 0.45 | 0.45 | 0.46 | 0.00 | 0.554 | 0.409 | 82.87 | 14.2 |
| 20.5 | 0.19 | 0.17 | 0.17 | 0.00 | 0.46 | 0.45 | 0.44 | 0.00 | 0.576 | 0.390 | 81.02 | 12.6 |
| 21.0 | 0.20 | 0.20 | 0.20 | -0.01 | 0.45 | 0.43 | 0.43 | 0.00 | 0.582 | 0.376 | 80.07 | 12.0 |
| 21.5 | 0.22 | 0.21 | 0.21 | 0.00 | 0.43 | 0.40 | 0.41 | 0.00 | 0.581 | 0.356 | 77.52 | 11.5 |

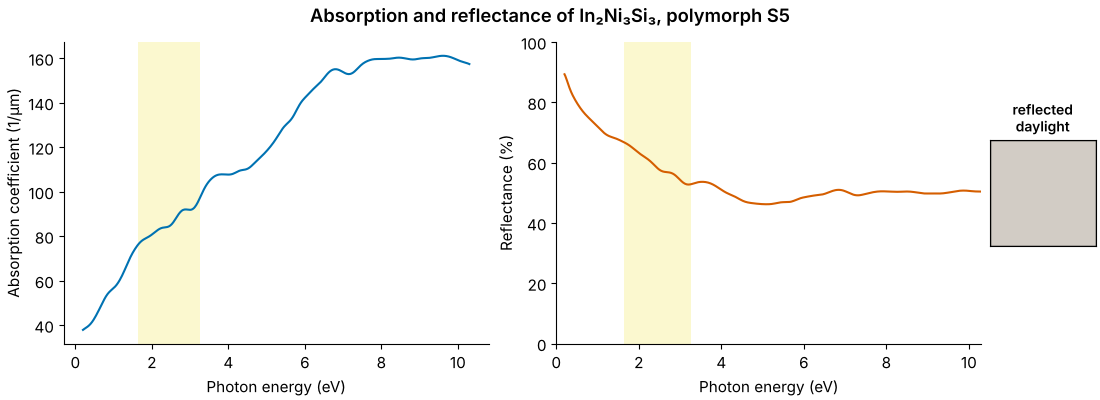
The absorption coefficient of the mean permittivity (left), and the reflectance face on as a mean over polarisations, smoothed by 0.05 eV (middle). Yellow marks the visible range. The square is the colour of reflected daylight.

Reflected daylight has the CIELAB coordinates L* 82, a* 1, b* 4, which is light grey.

#### Energy loss and films

A fast electron loses energy in proportion to −Im(1/ε), which peaks at a plasmon, where ε₁ passes through zero. A peak at which ε₁ stays far from zero comes from transitions between bands, and the main plasmon can lie above the range shown. Local fields, which are left out, move such peaks.

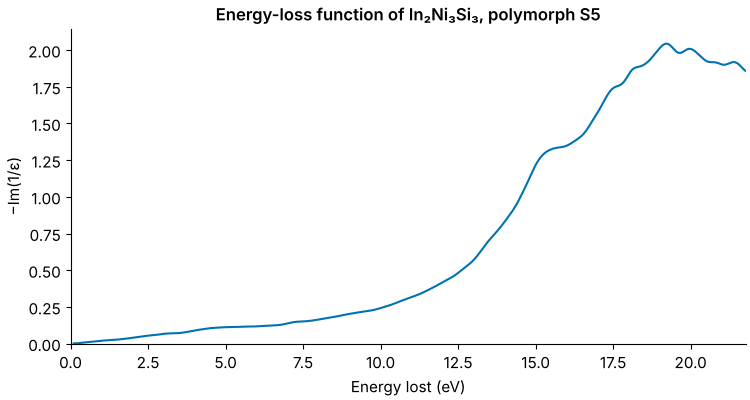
The loss function of the mean permittivity, as fast electrons would see it at small angles, smoothed by 0.1 eV.

A free-standing film of thickness d passes the share |(1 − r²) e^(iδ) / (1 − r² e^(2iδ))|² of the light, with r = (√ε − 1)/(√ε + 1) and δ = 2π √ε d/λ. The table gives it in %, for the mean permittivity.

| Wavelength (nm) | 5 nm | 20 nm | 50 nm |
| --- | --- | --- | --- |
| 193 | 40.0 | 4.6 | 0.1 |
| 248 | 41.7 | 6.9 | 0.2 |
| 355 | 39.6 | 6.8 | 0.3 |
| 405 | 42.0 | 8.3 | 0.6 |
| 486 | 41.2 | 8.1 | 0.7 |
| 589 | 39.9 | 7.7 | 0.7 |
| 656 | 38.9 | 7.4 | 0.7 |
| 1064 | 37.4 | 7.5 | 1.1 |
| 1550 | 36.8 | 7.2 | 1.2 |
| 2500 | 37.3 | 7.4 | 1.3 |

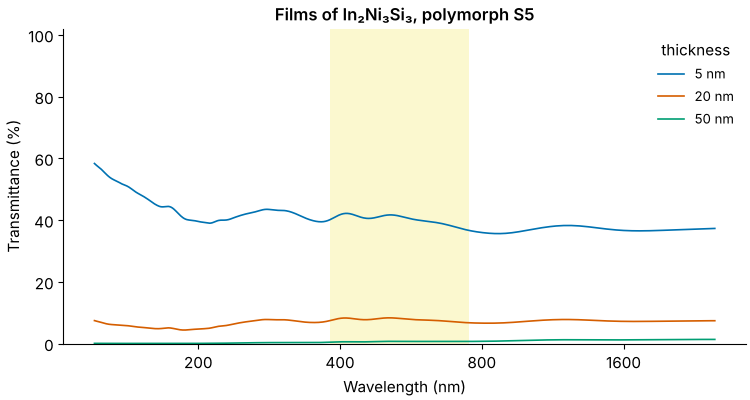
The transmittance of free-standing films of fine grains. Yellow marks the visible range.

#### Error bars

Each value was found again on each mesh alone. Its error bar is their standard deviation. The meshes are close to each other, and all have the same count along a₃, so that covers only part of the sampling's error, and not the smearing, the functional or the assumed damping.

|  | Value | 8×6×3 | 8×7×3 | 9×7×3 | ± |
| --- | --- | --- | --- | --- | --- |
| Plasma edge along x, where ε₁ first rises through zero (eV) | 0.50 | 0.47 | 0.79 | 0.38 | 0.22 |
| Plasma edge along y, where ε₁ first rises through zero (eV) | 18.21 | 18.25 | 18.11 | 18.24 | 0.08 |
| Plasma edge along z, where ε₁ first rises through zero (eV) | 18.05 | 18.01 | 17.98 | 0.35 | 10.19 |
| Plasma energy of the free electrons, as a root mean square (eV) | 4.50 | 4.51 | 4.39 | 4.58 | 0.10 |
| Least principal plasma energy (eV) | 3.32 | 3.29 | 3.35 | 3.20 | 0.08 |
| Greatest principal plasma energy (eV) | 6.03 | 6.14 | 5.76 | 6.18 | 0.23 |
| Reflectance at 193 nm (%) | 49.4 | 49.3 | 49.2 | 49.6 | 0.2 |
| Reflectance at 450 nm (%) | 56.8 | 56.7 | 56.9 | 56.7 | 0.1 |
| Reflectance at 589 nm (%) | 62.2 | 61.9 | 62.1 | 62.8 | 0.5 |
| Reflectance at 1550 nm (%) | 74.7 | 73.6 | 74.4 | 76.0 | 1.2 |

#### Limits

The filling is smeared by 0.2 eV, which lowers the plasma energy of a band not much wider than that. The error bars don't cover it.

n, k, α, the loss function and the films use the plain mean of ε, which is rough wherever ε₁ has unlike signs along the axes.

## Molecular dynamics of In2Ni3Si3, polymorph S5

Classical molecular dynamics in a learned interatomic potential, by velocity Verlet with stochastic rescaling of the velocities and of the cell, which sample the constant-temperature, constant-pressure ensemble. It asks whether the structure survives heat, where it melts, and how its atoms move. The nuclei are classical, which overstates the heat capacity and the expansion of light or stiffly bound atoms near room temperature, and understates their motion. The potential has no explicit electrons. The runs last tens of picoseconds in small boxes, so surviving them shows that nothing happens quickly, and says nothing of slow decomposition.

### The box

Relaxed again in the learned potential, the cell has 16 atoms, with a = 3.772, b = 4.771 and c = 13.461 Å, α = 92.0°, β = 98.1° and γ = 90.0°. Its volume is 14.983 Å³ per atom, 0.4% less than in r²SCAN+rVV10. This is the smallest cell with its shortest edges, and all directions below refer to it.

| Atom | Element | x | y | z |
| --- | --- | --- | --- | --- |
| 1 | Si | 0.5269 | 0.2635 | 0.0538 |
| 2 | Si | 0.4731 | 0.7365 | 0.9462 |
| 3 | Si | 0.9227 | 0.2509 | 0.8454 |
| 4 | Si | 0.0773 | 0.7491 | 0.1546 |
| 5 | Si | 0.6203 | 0.0419 | 0.2406 |
| 6 | Si | 0.3797 | 0.9581 | 0.7594 |
| 7 | Ni | 0.0841 | 0.2416 | 0.1683 |
| 8 | Ni | 0.9159 | 0.7584 | 0.8317 |
| 9 | Ni | 0.0000 | 0.5000 | 0.0000 |
| 10 | Ni | 0.0000 | 1.0000 | 0.0000 |
| 11 | Ni | 0.3849 | 0.4423 | 0.7698 |
| 12 | Ni | 0.6151 | 0.5577 | 0.2302 |
| 13 | In | 0.2861 | 0.1686 | 0.5722 |
| 14 | In | 0.7139 | 0.8314 | 0.4278 |
| 15 | In | 0.1826 | 0.3731 | 0.3651 |
| 16 | In | 0.8174 | 0.6269 | 0.6349 |

It was repeated 4×3×2 times, which gives 384 atoms and a box 14.3 Å wide at its narrowest. The time step was 3 fs, set by the lightest atom.

### Heating until it flows

Three independent runs began at 100 K and were heated at 20 K/ps at zero pressure, with the cell free to change size and shape. The first run's table has every element. Each row is a mean over 2 ps. An element's order is the projection of its 20 strongest Bragg amplitudes on those of the crystal at rest, Re Σ F(hkl) F₀(hkl)* / Σ |F₀(hkl)|². Vibration lowers it gently, and melting takes it to 0. Its move is the mean squared shift, in Å², of its atoms' mean positions since two rows before. The order counts as lost from where its mean over the atoms stays under 0.25, which sliding layers or turning groups can bring about too. The box flows from where every element's move stays over 1.5 Å².

| T (K) | Enthalpy (meV/atom) | V (Å³/atom) | Si order | Ni order | In order | Mean order | Si move | Ni move | In move |
| --- | --- | --- | --- | --- | --- | --- | --- | --- | --- |
| 120 | 0.0 | 15.100 | 0.99 | 0.98 | 0.98 | 0.98 | 0.00 | 0.00 | 0.00 |
| 160 | 9.4 | 15.103 | 0.99 | 0.98 | 0.97 | 0.98 | 0.00 | 0.00 | 0.00 |
| 199 | 20.5 | 15.138 | 0.98 | 0.97 | 0.97 | 0.98 | 0.00 | 0.00 | 0.00 |
| 239 | 31.8 | 15.185 | 0.98 | 0.97 | 0.96 | 0.97 | 0.00 | 0.00 | 0.00 |
| 279 | 40.7 | 15.194 | 0.97 | 0.96 | 0.95 | 0.96 | 0.00 | 0.00 | 0.00 |
| 319 | 51.5 | 15.217 | 0.97 | 0.96 | 0.95 | 0.96 | 0.00 | 0.00 | 0.00 |
| 358 | 61.0 | 15.313 | 0.97 | 0.95 | 0.94 | 0.96 | 0.00 | 0.00 | 0.00 |
| 398 | 74.5 | 15.329 | 0.96 | 0.94 | 0.93 | 0.94 | 0.00 | 0.00 | 0.00 |
| 438 | 83.4 | 15.316 | 0.96 | 0.94 | 0.92 | 0.94 | 0.00 | 0.00 | 0.00 |
| 478 | 95.6 | 15.415 | 0.96 | 0.93 | 0.93 | 0.94 | 0.00 | 0.00 | 0.00 |
| 518 | 101.2 | 15.397 | 0.96 | 0.93 | 0.92 | 0.94 | 0.00 | 0.00 | 0.01 |
| 557 | 114.6 | 15.443 | 0.94 | 0.92 | 0.90 | 0.92 | 0.00 | 0.00 | 0.01 |
| 597 | 126.7 | 15.526 | 0.91 | 0.88 | 0.87 | 0.89 | 0.01 | 0.01 | 0.01 |
| 637 | 138.8 | 15.565 | 0.92 | 0.89 | 0.86 | 0.90 | 0.01 | 0.01 | 0.02 |
| 677 | 157.4 | 15.622 | 0.93 | 0.90 | 0.85 | 0.90 | 0.00 | 0.01 | 0.01 |
| 716 | 161.7 | 15.720 | 0.91 | 0.87 | 0.84 | 0.88 | 0.00 | 0.01 | 0.01 |
| 756 | 174.7 | 15.676 | 0.90 | 0.86 | 0.83 | 0.87 | 0.02 | 0.02 | 0.02 |
| 796 | 188.8 | 15.843 | 0.91 | 0.88 | 0.83 | 0.88 | 0.03 | 0.03 | 0.03 |
| 836 | 197.2 | 15.768 | 0.90 | 0.85 | 0.83 | 0.86 | 0.02 | 0.03 | 0.03 |
| 876 | 206.7 | 15.856 | 0.81 | 0.77 | 0.77 | 0.78 | 0.06 | 0.06 | 0.06 |
| 915 | 217.0 | 15.858 | 0.91 | 0.87 | 0.81 | 0.87 | 0.01 | 0.01 | 0.02 |
| 955 | 231.7 | 15.918 | 0.87 | 0.82 | 0.77 | 0.83 | 0.02 | 0.02 | 0.04 |
| 995 | 237.3 | 16.013 | 0.89 | 0.84 | 0.77 | 0.84 | 0.00 | 0.01 | 0.04 |
| 1035 | 245.4 | 15.955 | 0.89 | 0.85 | 0.77 | 0.85 | 0.04 | 0.04 | 0.06 |
| 1074 | 252.8 | 15.894 | 0.80 | 0.76 | 0.71 | 0.76 | 0.09 | 0.09 | 0.13 |
| 1114 | 277.3 | 16.034 | 0.70 | 0.66 | 0.62 | 0.67 | 0.17 | 0.18 | 0.17 |
| 1154 | 297.9 | 16.221 | 0.73 | 0.67 | 0.63 | 0.68 | 0.26 | 0.27 | 0.28 |
| 1194 | 308.3 | 16.310 | 0.21 | 0.17 | 0.27 | 0.21 | 2.04 | 2.04 | 2.10 |
| 1234 | 319.4 | 16.312 | 0.05 | 0.02 | 0.14 | 0.06 | 1.05 | 1.05 | 1.41 |
| 1273 | 353.4 | 16.439 | 0.10 | 0.07 | 0.15 | 0.10 | 0.07 | 0.12 | 0.53 |
| 1313 | 372.5 | 16.612 | 0.16 | 0.12 | 0.13 | 0.14 | 0.44 | 0.54 | 1.91 |
| 1353 | 387.1 | 16.863 | 0.03 | -0.01 | 0.03 | 0.01 | 0.44 | 0.57 | 3.93 |
| 1393 | 406.3 | 17.044 | 0.21 | 0.17 | 0.15 | 0.18 | 0.15 | 0.38 | 6.07 |
| 1433 | 428.9 | 16.919 | 0.14 | 0.09 | 0.10 | 0.11 | 0.46 | 0.60 | 9.40 |
| 1472 | 455.2 | 16.847 | 0.26 | 0.20 | 0.11 | 0.20 | 0.53 | 0.61 | 8.52 |
| 1512 | 495.4 | 17.202 | 0.07 | 0.05 | 0.10 | 0.07 | 0.85 | 1.13 | 7.80 |
| 1552 | 535.6 | 17.188 | -0.01 | -0.01 | 0.07 | 0.01 | 3.58 | 3.01 | 12.29 |
| 1592 | 575.4 | 17.264 | 0.02 | 0.02 | 0.04 | 0.03 | 6.39 | 7.05 | 13.89 |
| 1631 | 600.9 | 17.371 | 0.04 | 0.03 | 0.03 | 0.04 | 8.85 | 9.80 | 16.38 |
| 1671 | 594.6 | 17.165 | 0.03 | 0.02 | 0.03 | 0.03 | 10.54 | 9.42 | 14.31 |
| 1711 | 631.1 | 17.297 | 0.02 | 0.03 | 0.02 | 0.02 | 13.19 | 12.04 | 17.29 |

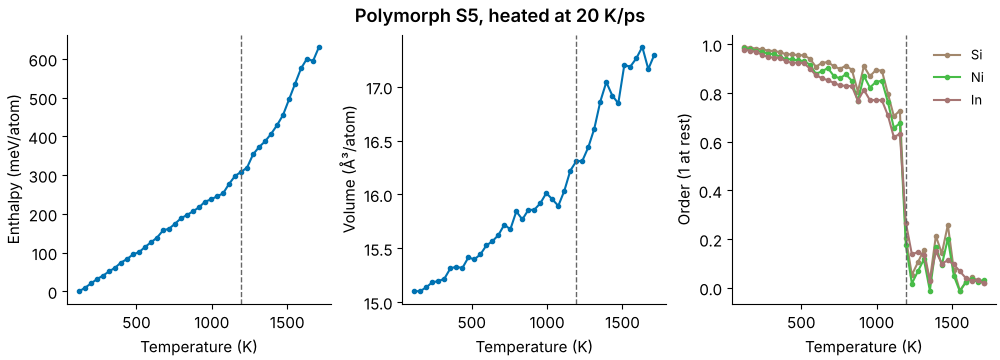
The enthalpy (from the first point), volume and each element's order as polymorph S5 is heated at 20 K/ps in the learned potential. The dashed line, at 1194 K, is where the order's mean over the atoms falls under 0.25 for good.

Heated at 20 K/ps, the crystal lost its order at about 1194 K, and all its atoms flowed from about 1552 K.

Another run, with the order's mean over the atoms, and the least move among the elements:

| T (K) | Enthalpy (meV/atom) | V (Å³/atom) | Mean order | Move |
| --- | --- | --- | --- | --- |
| 120 | 0.0 | 15.109 | 0.98 | 0.00 |
| 160 | 9.7 | 15.113 | 0.98 | 0.00 |
| 199 | 20.5 | 15.142 | 0.97 | 0.00 |
| 239 | 30.9 | 15.151 | 0.97 | 0.00 |
| 279 | 41.5 | 15.188 | 0.97 | 0.00 |
| 319 | 55.2 | 15.258 | 0.96 | 0.00 |
| 358 | 62.8 | 15.296 | 0.96 | 0.00 |
| 398 | 74.3 | 15.269 | 0.95 | 0.00 |
| 438 | 82.1 | 15.331 | 0.95 | 0.00 |
| 478 | 92.3 | 15.381 | 0.94 | 0.00 |
| 518 | 104.2 | 15.428 | 0.94 | 0.00 |
| 557 | 118.0 | 15.512 | 0.93 | 0.00 |
| 597 | 128.4 | 15.490 | 0.92 | 0.00 |
| 637 | 135.5 | 15.519 | 0.91 | 0.00 |
| 677 | 146.1 | 15.549 | 0.89 | 0.01 |
| 716 | 165.2 | 15.665 | 0.89 | 0.00 |
| 756 | 170.2 | 15.613 | 0.89 | 0.01 |
| 796 | 179.3 | 15.700 | 0.88 | 0.00 |
| 836 | 200.3 | 15.728 | 0.87 | 0.01 |
| 876 | 199.9 | 15.780 | 0.86 | 0.01 |
| 915 | 219.1 | 15.848 | 0.85 | 0.04 |
| 955 | 238.8 | 16.052 | 0.77 | 0.09 |
| 995 | 250.5 | 16.028 | 0.50 | 0.42 |
| 1035 | 257.4 | 16.032 | 0.51 | 0.18 |
| 1074 | 276.1 | 16.234 | 0.28 | 0.11 |
| 1114 | 286.5 | 16.312 | 0.13 | 0.44 |
| 1154 | 310.2 | 16.433 | 0.22 | 0.04 |
| 1194 | 311.9 | 16.499 | 0.15 | 0.02 |
| 1234 | 321.4 | 16.514 | 0.24 | 0.02 |
| 1273 | 333.4 | 16.696 | 0.18 | 0.04 |
| 1313 | 346.8 | 16.594 | 0.21 | 0.07 |
| 1353 | 362.7 | 16.747 | 0.19 | 0.13 |
| 1393 | 391.5 | 16.891 | 0.21 | 0.12 |
| 1433 | 401.1 | 16.997 | 0.16 | 0.36 |
| 1472 | 442.9 | 17.126 | 0.08 | 1.05 |
| 1512 | 456.6 | 17.176 | 0.10 | 1.38 |
| 1552 | 518.1 | 17.095 | 0.06 | 1.43 |
| 1592 | 553.6 | 17.130 | 0.05 | 4.84 |
| 1631 | 576.8 | 17.384 | 0.03 | 8.99 |
| 1671 | 595.4 | 17.512 | 0.02 | 10.23 |
| 1711 | 627.0 | 17.450 | 0.03 | 10.43 |
| 1751 | 638.0 | 17.511 | 0.03 | 10.57 |

Another run, with the order's mean over the atoms, and the least move among the elements:

| T (K) | Enthalpy (meV/atom) | V (Å³/atom) | Mean order | Move |
| --- | --- | --- | --- | --- |
| 120 | 0.0 | 15.077 | 0.99 | 0.00 |
| 160 | 11.3 | 15.103 | 0.98 | 0.00 |
| 199 | 20.5 | 15.146 | 0.98 | 0.00 |
| 239 | 29.9 | 15.160 | 0.97 | 0.00 |
| 279 | 41.3 | 15.221 | 0.97 | 0.00 |
| 319 | 51.6 | 15.230 | 0.96 | 0.00 |
| 358 | 62.4 | 15.300 | 0.96 | 0.00 |
| 398 | 72.4 | 15.338 | 0.95 | 0.00 |
| 438 | 83.9 | 15.361 | 0.95 | 0.00 |
| 478 | 97.0 | 15.362 | 0.94 | 0.00 |
| 518 | 103.0 | 15.391 | 0.94 | 0.00 |
| 557 | 120.6 | 15.527 | 0.93 | 0.00 |
| 597 | 131.6 | 15.537 | 0.92 | 0.00 |
| 637 | 144.2 | 15.644 | 0.91 | 0.01 |
| 677 | 148.8 | 15.571 | 0.92 | 0.01 |
| 716 | 162.8 | 15.665 | 0.90 | 0.00 |
| 756 | 172.5 | 15.619 | 0.89 | 0.00 |
| 796 | 183.6 | 15.753 | 0.88 | 0.01 |
| 836 | 194.2 | 15.789 | 0.86 | 0.01 |
| 876 | 205.2 | 15.775 | 0.85 | 0.02 |
| 915 | 215.8 | 15.865 | 0.79 | 0.15 |
| 955 | 235.6 | 15.912 | 0.82 | 0.01 |
| 995 | 248.6 | 15.958 | 0.73 | 0.26 |
| 1035 | 269.0 | 16.241 | 0.71 | 0.16 |
| 1074 | 272.1 | 16.176 | 0.72 | 0.01 |
| 1114 | 288.9 | 16.222 | 0.60 | 0.05 |
| 1154 | 299.3 | 16.243 | 0.52 | 0.17 |
| 1194 | 311.7 | 16.401 | 0.60 | 0.23 |
| 1234 | 321.5 | 16.608 | 0.56 | 0.64 |
| 1273 | 352.0 | 16.633 | 0.57 | 0.03 |
| 1313 | 352.0 | 16.661 | 0.55 | 0.03 |
| 1353 | 366.9 | 16.689 | 0.50 | 0.15 |
| 1393 | 386.4 | 16.887 | 0.51 | 0.15 |
| 1433 | 402.8 | 16.949 | 0.50 | 0.12 |
| 1472 | 434.5 | 17.089 | 0.49 | 0.08 |
| 1512 | 466.8 | 17.141 | 0.33 | 0.74 |
| 1552 | 520.3 | 17.245 | 0.09 | 2.59 |
| 1592 | 551.7 | 17.247 | 0.05 | 5.42 |
| 1631 | 608.0 | 17.351 | 0.03 | 9.00 |
| 1671 | 608.0 | 17.393 | 0.03 | 10.24 |
| 1711 | 631.9 | 17.396 | 0.03 | 12.13 |

Read in the same way, the runs give:

| Run | Order lost (K) | Flows (K) |
| --- | --- | --- |
| 1 | 1194 | 1552 |
| 2 | 1114 | 1592 |
| 3 | 1552 | 1552 |

Over 3 independent heating runs the order was lost at 1287 ± 135 K. That error is the runs' scatter, and leaves out the potential's own. It is the standard error of the mean, or half the step between rows if that is larger.

The crystal was to be compared with its melt at 1070 K, but by itself it had lost most of its order at 650 K, so those runs are set aside. So there is no melting point, and the heating gives only an upper bound on where this structure survives.

### Runs at fixed temperatures

Independent runs began from the crystal at rest. Each settled for 10 ps and was measured for 20 ps at zero pressure, and then ran for 20 ps in its mean cell with a weak thermostat, so that the vibrations are undisturbed. The temperatures were chosen from the runs above. The enthalpy is measured from the crystal at rest, and errors are from five blocks.

| T set (K) | T found (K) | Enthalpy (meV/atom) | V (Å³/atom) | a (Å) | b (Å) | c (Å) | α (°) | β (°) | γ (°) |
| --- | --- | --- | --- | --- | --- | --- | --- | --- | --- |
| 300 | 297 | 78.3 ± 0.9 | 15.237 ± 0.007 | 3.791 ± 0.001 | 4.783 ± 0.002 | 13.592 ± 0.015 | 92.00 ± 0.06 | 98.17 ± 0.20 | 90.04 ± 0.05 |
| 425 | 431 | 114.7 ± 1.1 | 15.365 ± 0.010 | 3.801 ± 0.003 | 4.788 ± 0.001 | 13.648 ± 0.015 | 91.87 ± 0.13 | 97.98 ± 0.05 | 89.97 ± 0.05 |
| 550 | 553 | 148.7 ± 1.1 | 15.502 ± 0.028 | 3.801 ± 0.003 | 4.790 ± 0.003 | 13.731 ± 0.028 | 91.63 ± 0.08 | 96.95 ± 0.11 | 90.09 ± 0.02 |
| 650 | 639 | 177.7 ± 1.3 | 15.849 ± 0.016 | 3.785 ± 0.004 | 4.741 ± 0.006 | 14.293 ± 0.040 | 85.31 ± 0.48 | 97.10 ± 0.26 | 90.04 ± 0.05 |
| 775 | 771 | 213.8 ± 1.5 | 15.870 ± 0.034 | 3.800 ± 0.004 | 4.779 ± 0.010 | 14.113 ± 0.054 | 89.00 ± 0.63 | 97.51 ± 0.63 | 89.95 ± 0.05 |

A run that is still changing shows a drift. These are successive tenths of each measured stretch, as the enthalpy in meV per atom and V in Å³ per atom.

| Tenth | 300 K | 425 K | 550 K | 650 K | 775 K |
| --- | --- | --- | --- | --- | --- |
| 1 | 76.1, 15.232 | 115.0, 15.356 | 149.1, 15.535 | 179.5, 15.804 | 209.8, 15.769 |
| 2 | 76.0, 15.267 | 117.5, 15.335 | 152.9, 15.587 | 180.2, 15.773 | 212.4, 15.764 |
| 3 | 76.3, 15.217 | 116.5, 15.334 | 151.1, 15.619 | 180.0, 15.821 | 215.9, 15.779 |
| 4 | 77.0, 15.252 | 115.4, 15.393 | 149.5, 15.515 | 176.8, 15.859 | 220.6, 15.863 |
| 5 | 78.0, 15.224 | 110.7, 15.373 | 147.2, 15.485 | 170.9, 15.891 | 209.0, 15.840 |
| 6 | 78.5, 15.242 | 112.7, 15.317 | 149.1, 15.499 | 174.5, 15.864 | 213.4, 15.972 |
| 7 | 80.2, 15.218 | 117.9, 15.422 | 148.1, 15.467 | 181.0, 15.900 | 214.3, 15.902 |
| 8 | 79.3, 15.212 | 116.6, 15.376 | 151.4, 15.460 | 174.8, 15.849 | 218.9, 16.008 |
| 9 | 81.1, 15.244 | 111.1, 15.361 | 144.5, 15.441 | 179.8, 15.827 | 212.8, 15.935 |
| 10 | 80.2, 15.265 | 113.6, 15.382 | 144.6, 15.408 | 179.3, 15.896 | 210.8, 15.869 |

Straight lines were put through the runs at 300, 425 and 550 K. They take the two coldest runs, and further ones for as long as the framework stands, no element diffuses and the relaxed frame stays within 3 meV per atom of the coldest's (below). A line's slope is Σ (T − T̄) y / Σ (T − T̄)², where T is the temperature found and Σ (T − T̄)² = 32792 K². With y = ln V, the volume's expansion is 2.201/32792 = 67 ± 7 × 10⁻⁶/K. The same for a, b and c gives 10 ± 6, 6 ± 3 and 40 ± 9 × 10⁻⁶/K. With y the enthalpy in meV, the heat capacity is 9025/32792 = 0.2752 meV/K per atom, or 3.19 ± 0.07 k. The errors are from the blocks' errors, or from the points' scatter about the line where that is larger. These are means over that range with classical nuclei, and a classical harmonic crystal has exactly 3 k.

### Whether it survives

The last frame of each run was relaxed at 0 K, cell and all. A crystal that only vibrated returns to its starting energy, one that gathered defects ends above it, and an end below it is a lower structure or distortion that this box can hold. The framework counts as standing if the order's mean over the atoms is over 0.2 and some element's is over 0.3.

| T (K) | Si order | Ni order | In order | Mean order | Relaxed energy (meV/atom) | Relaxed V (Å³/atom) | Atoms off their sites |
| --- | --- | --- | --- | --- | --- | --- | --- |
| 300 | 0.98 | 0.96 | 0.96 | 0.97 | 0.0 | 14.982 | 0 |
| 425 | 0.96 | 0.94 | 0.93 | 0.95 | 0.0 | 14.983 | 0 |
| 550 | 0.94 | 0.91 | 0.90 | 0.92 | 0.0 | 14.983 | 0 |
| 650 | 0.19 | 0.15 | 0.22 | 0.18 | 3.4 | 15.584 | 144 Si, 144 Ni, 96 In |
| 775 | 0.35 | 0.31 | 0.43 | 0.36 | 1.4 | 14.992 | 96 Si, 96 Ni, 48 In |

The framework stood for 50 ps at 300, 425, 550 and 775 K. It lost most or all of its order at 650 K, whether by melting, by groups that turn or slide, or by a change of structure. Relaxed at 0 K, the last frame from 300, 425 and 550 K returned to the starting structure. That from 650 K ended 3.4 meV per atom above the starting structure, with 384 atoms more than 0.7 Å from any starting site of their element, and 775 K gave a higher state too. At 775 K a fifth or more of every element lay over 0.7 Å from any starting site of that element once the last frame was relaxed, as when a layer or chain slides or a part of the box changes its form. No element's own diffusion was resolved while the framework stood.

Lost order needn't be melting: an element whose atoms stay, or that keeps a reflection well above chance (2/√atoms), is still ordered, as when groups turn or layers or chains slide. Its size is the Bragg amplitude per atom, at most 1, over three frames from the last fifth of the run, and only reflections over chance or 0.5 at rest are searched.

| T (K) | element | atoms | beyond 2 Å | beyond 6 Å | its strongest reflection | at rest | at the end | chance can give |
| --- | --- | --- | --- | --- | --- | --- | --- | --- |
| 650 | Si | 144 | 0 | 0 | 2 0 -1 | 1.00 | 0.88 | 0.17 |
| 650 | Ni | 144 | 0 | 0 | 2 0 -1 | 1.00 | 0.88 | 0.17 |
| 650 | In | 96 | 0 | 0 | 0 2 0 | 0.27 | 0.76 | 0.20 |

### Thermal motion

The atoms' paths were followed over the last 40 ps of each run.

The mean squared displacement of Si, in Å²:

| Time (ps) | 300 K | 425 K | 550 K | 650 K | 775 K |
| --- | --- | --- | --- | --- | --- |
| 0.05 | 0.035 | 0.052 | 0.069 | 0.086 | 0.102 |
| 0.10 | 0.035 | 0.053 | 0.072 | 0.103 | 0.124 |
| 0.15 | 0.041 | 0.061 | 0.082 | 0.119 | 0.140 |
| 0.26 | 0.042 | 0.065 | 0.085 | 0.139 | 0.160 |
| 0.46 | 0.041 | 0.066 | 0.086 | 0.155 | 0.176 |
| 0.77 | 0.042 | 0.072 | 0.096 | 0.178 | 0.194 |
| 1.33 | 0.043 | 0.077 | 0.116 | 0.232 | 0.247 |
| 2.29 | 0.037 | 0.061 | 0.118 | 0.216 | 0.325 |
| 3.98 | 0.040 | 0.077 | 0.093 | 0.200 | 0.455 |
| 6.02 | 0.041 | 0.076 | 0.108 | 0.202 | 0.508 |
| 8.01 | 0.040 | 0.065 | 0.097 | 0.234 | 0.534 |
| 10.00 | 0.040 | 0.063 | 0.105 | 0.204 | 0.528 |
| 11.98 | 0.043 | 0.069 | 0.100 | 0.219 | 0.537 |
| 13.97 | 0.040 | 0.072 | 0.095 | 0.233 | 0.719 |
| 16.01 | 0.040 | 0.075 | 0.110 | 0.188 | 0.881 |

The mean squared displacement of Ni, in Å²:

| Time (ps) | 300 K | 425 K | 550 K | 650 K | 775 K |
| --- | --- | --- | --- | --- | --- |
| 0.05 | 0.024 | 0.035 | 0.046 | 0.058 | 0.069 |
| 0.10 | 0.050 | 0.073 | 0.096 | 0.122 | 0.149 |
| 0.15 | 0.058 | 0.085 | 0.112 | 0.146 | 0.180 |
| 0.26 | 0.054 | 0.080 | 0.104 | 0.148 | 0.180 |
| 0.46 | 0.050 | 0.078 | 0.103 | 0.165 | 0.194 |
| 0.77 | 0.052 | 0.085 | 0.114 | 0.189 | 0.213 |
| 1.33 | 0.052 | 0.089 | 0.133 | 0.243 | 0.266 |
| 2.29 | 0.047 | 0.074 | 0.135 | 0.227 | 0.346 |
| 3.98 | 0.051 | 0.090 | 0.110 | 0.209 | 0.473 |
| 6.02 | 0.052 | 0.089 | 0.125 | 0.211 | 0.526 |
| 8.01 | 0.050 | 0.078 | 0.114 | 0.245 | 0.558 |
| 10.00 | 0.050 | 0.076 | 0.122 | 0.214 | 0.555 |
| 11.98 | 0.051 | 0.082 | 0.119 | 0.232 | 0.554 |
| 13.97 | 0.049 | 0.085 | 0.107 | 0.246 | 0.747 |
| 16.01 | 0.049 | 0.086 | 0.125 | 0.199 | 0.896 |

The mean squared displacement of In, in Å²:

| Time (ps) | 300 K | 425 K | 550 K | 650 K | 775 K |
| --- | --- | --- | --- | --- | --- |
| 0.05 | 0.016 | 0.022 | 0.030 | 0.039 | 0.045 |
| 0.10 | 0.050 | 0.072 | 0.096 | 0.129 | 0.149 |
| 0.15 | 0.081 | 0.119 | 0.161 | 0.228 | 0.259 |
| 0.26 | 0.111 | 0.167 | 0.232 | 0.371 | 0.413 |
| 0.46 | 0.118 | 0.182 | 0.259 | 0.505 | 0.536 |
| 0.77 | 0.085 | 0.133 | 0.193 | 0.531 | 0.522 |
| 1.33 | 0.086 | 0.137 | 0.202 | 0.495 | 0.495 |
| 2.29 | 0.080 | 0.122 | 0.197 | 0.503 | 0.585 |
| 3.98 | 0.099 | 0.164 | 0.205 | 0.495 | 0.669 |
| 6.02 | 0.098 | 0.140 | 0.193 | 0.506 | 0.708 |
| 8.01 | 0.089 | 0.129 | 0.210 | 0.526 | 0.810 |
| 10.00 | 0.084 | 0.140 | 0.209 | 0.515 | 0.884 |
| 11.98 | 0.086 | 0.145 | 0.201 | 0.527 | 0.932 |
| 13.97 | 0.091 | 0.144 | 0.210 | 0.512 | 1.094 |
| 16.01 | 0.089 | 0.137 | 0.208 | 0.481 | 1.183 |

U is the variance of an atom's position along one direction, for the atoms that kept to one site, with their mean position over each picosecond within 1 Å of it, and B = 8π²U is the thermal factor that diffraction would measure. Their errors are from the scatter among copies of one site, and from how far the run was off its temperature, and are doubled, since the copies don't move independently. The counts and the furthest move compare an atom's mean position in the last picosecond with that in the first, so they leave out vibration and fast turning. D is a sixth of the slope of the mean squared displacement, between a tenth and four tenths of the run. It is resolved if it's over three times its error, from resampling the atoms, and ten atoms went beyond 2 Å, or if it's over twice its error and five went beyond 6 Å. The element then diffuses if two went beyond 6 Å, and otherwise D is an upper limit. Short of that, it changes place if any atom went beyond 2 Å, and strays if over a quarter of its atoms didn't keep to one site. Otherwise it vibrates, off its site if half its atoms ended over 0.5 Å from any. The box counts as shifted if a fifth of every element went beyond 2 Å, or lay off its sites once relaxed (half, if that changed the energy by over 1.5 meV per atom). U and B are then upper limits, and only an element that went half as far again as any other gets a D. A run that lost its order gets no D, which would not be this crystal's.

| T (K) | Element | Atoms | Kept one site | Median from a site (Å) | U (Å²) | B (Å²) | Over 2 Å | Over 6 Å | Furthest (Å) | D (cm²/s) | Verdict |
| --- | --- | --- | --- | --- | --- | --- | --- | --- | --- | --- | --- |
| 300 | Si | 144 | 144 | 0.02 | 0.0068 ± 0.0001 | 0.53 ± 0.01 | 0 | 0 | 0.1 | not resolved | vibrates |
| 300 | Ni | 144 | 144 | 0.02 | 0.0084 ± 0.0002 | 0.66 ± 0.01 | 0 | 0 | 0.1 | not resolved | vibrates |
| 300 | In | 96 | 96 | 0.03 | 0.0151 ± 0.0004 | 1.19 ± 0.03 | 0 | 0 | 0.2 | not resolved | vibrates |
| 425 | Si | 144 | 144 | 0.05 | 0.0113 ± 0.0003 | 0.90 ± 0.03 | 0 | 0 | 0.1 | not resolved | vibrates |
| 425 | Ni | 144 | 144 | 0.06 | 0.0134 ± 0.0004 | 1.06 ± 0.03 | 0 | 0 | 0.2 | not resolved | vibrates |
| 425 | In | 96 | 96 | 0.05 | 0.0234 ± 0.0008 | 1.85 ± 0.06 | 0 | 0 | 0.1 | not resolved | vibrates |
| 550 | Si | 144 | 144 | 0.04 | 0.0176 ± 0.0002 | 1.39 ± 0.02 | 0 | 0 | 0.2 | not resolved | vibrates |
| 550 | Ni | 144 | 143 | 0.05 | 0.0203 ± 0.0003 | 1.60 ± 0.02 | 0 | 0 | 0.2 | not resolved | vibrates |
| 550 | In | 96 | 96 | 0.08 | 0.0346 ± 0.0006 | 2.73 ± 0.05 | 0 | 0 | 0.3 | not resolved | vibrates |
| 650 | Si | 144 | 0 | 0.98 | none | none | 0 | 0 | 0.7 | not given | order lost |
| 650 | Ni | 144 | 0 | 0.99 | none | none | 0 | 0 | 0.8 | not given | order lost |
| 650 | In | 96 | 0 | 1.01 | none | none | 0 | 0 | 0.9 | not given | order lost |
| 775 | Si | 144 | 0 | 0.74 | none | none | 0 | 0 | 1.1 | not given | box shifted |
| 775 | Ni | 144 | 0 | 0.74 | none | none | 0 | 0 | 1.9 | not given | box shifted |
| 775 | In | 96 | 0 | 0.61 | none | none | 0 | 0 | 1.2 | not given | box shifted |

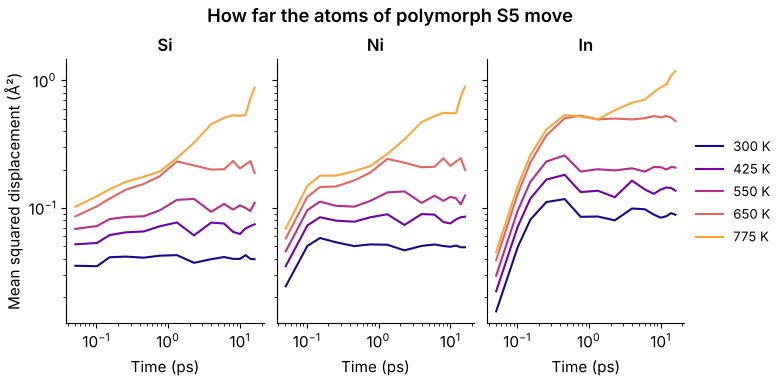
Each element's mean squared displacement against time in polymorph S5, with no defects put in. A level line is bounded motion, such as vibration or a group's turning, and one that keeps rising is hopping, diffusion or the sliding of layers or chains, or, in a run that lost its order, flow.

### Radial distributions

g(r) is the density of one element's atoms at a distance r from another's, over their mean density. It was gathered in the mean cell in steps of 0.05 Å, and is printed in steps of 0.1 Å from the first that isn't empty.

At 300 K:

| r (Å) | Si–Si | Si–Ni | Si–In | Ni–Ni | Ni–In | In–In |
| --- | --- | --- | --- | --- | --- | --- |
| 2.15 | 0 | 0.38 | 0 | 0 | 0 | 0 |
| 2.25 | 0 | 5.97 | 0 | 0.15 | 0 | 0 |
| 2.35 | 0.02 | 13.09 | 0 | 2.34 | 0 | 0 |
| 2.45 | 0.64 | 8.29 | 0 | 5.42 | 0.02 | 0 |
| 2.55 | 2.98 | 2.78 | 0.07 | 5.77 | 0.41 | 0 |
| 2.65 | 3.64 | 0.82 | 0.54 | 2.73 | 1.67 | 0.01 |
| 2.75 | 2.65 | 0.32 | 1.19 | 0.56 | 2.37 | 0.34 |
| 2.85 | 1.38 | 0.18 | 1.36 | 0.07 | 1.86 | 2.68 |
| 2.95 | 0.50 | 0.10 | 1.44 | 0 | 1.03 | 6.22 |
| 3.05 | 0.43 | 0.04 | 0.87 | 0 | 0.50 | 6.84 |
| 3.15 | 1.25 | 0.01 | 0.35 | 0.01 | 0.21 | 4.79 |
| 3.25 | 2.54 | 0 | 0.28 | 0.05 | 0.08 | 3.37 |
| 3.35 | 3.62 | 0 | 0.44 | 0.21 | 0.03 | 2.60 |
| 3.45 | 2.77 | 0.02 | 0.43 | 0.56 | 0.01 | 2.04 |
| 3.55 | 1.08 | 0.15 | 0.20 | 1.04 | 0 | 1.59 |
| 3.65 | 0.72 | 0.47 | 0.05 | 1.60 | 0 | 1.47 |
| 3.75 | 1.76 | 0.64 | 0.04 | 2.46 | 0 | 1.57 |
| 3.85 | 1.67 | 0.57 | 0.24 | 2.71 | 0 | 1.34 |
| 3.95 | 0.95 | 0.75 | 0.70 | 1.72 | 0 | 1.21 |
| 4.05 | 1.39 | 1.54 | 1.27 | 1.08 | 0.01 | 1.13 |
| 4.15 | 1.25 | 2.29 | 1.33 | 1.36 | 0.03 | 1.40 |
| 4.25 | 0.69 | 2.81 | 0.91 | 1.79 | 0.17 | 1.57 |
| 4.35 | 0.46 | 3.71 | 0.55 | 2.27 | 0.52 | 1.36 |
| 4.45 | 0.39 | 3.96 | 0.67 | 2.65 | 1.06 | 1.10 |
| 4.55 | 0.85 | 2.84 | 1.00 | 2.44 | 1.51 | 1.35 |
| 4.65 | 2.25 | 1.26 | 1.02 | 1.84 | 1.64 | 1.86 |
| 4.75 | 2.65 | 0.38 | 0.87 | 1.71 | 1.51 | 2.15 |
| 4.85 | 1.57 | 0.10 | 0.71 | 1.07 | 1.27 | 2.04 |
| 4.95 | 0.48 | 0.04 | 0.65 | 0.43 | 0.99 | 1.43 |
| 5.05 | 0.13 | 0.12 | 0.58 | 0.24 | 0.72 | 0.76 |
| 5.15 | 0.20 | 0.27 | 0.42 | 0.16 | 0.56 | 0.31 |
| 5.25 | 0.28 | 0.44 | 0.22 | 0.14 | 0.48 | 0.18 |
| 5.35 | 0.21 | 0.60 | 0.23 | 0.11 | 0.59 | 0.22 |
| 5.45 | 0.22 | 0.91 | 0.52 | 0.25 | 0.65 | 0.33 |
| 5.55 | 0.57 | 1.24 | 0.70 | 0.69 | 0.61 | 0.45 |
| 5.65 | 1.15 | 1.41 | 0.69 | 1.11 | 0.61 | 0.43 |
| 5.75 | 1.79 | 1.58 | 0.68 | 1.38 | 0.69 | 0.62 |
| 5.85 | 2.03 | 1.75 | 0.75 | 1.60 | 0.79 | 1.27 |
| 5.95 | 1.99 | 1.42 | 0.77 | 1.69 | 0.90 | 2.12 |

At 425 K:

| r (Å) | Si–Si | Si–Ni | Si–In | Ni–Ni | Ni–In | In–In |
| --- | --- | --- | --- | --- | --- | --- |
| 2.05 | 0 | 0.01 | 0 | 0 | 0 | 0 |
| 2.15 | 0 | 0.77 | 0 | 0 | 0 | 0 |
| 2.25 | 0 | 6.45 | 0 | 0.22 | 0 | 0 |
| 2.35 | 0.09 | 11.55 | 0 | 2.43 | 0 | 0 |
| 2.45 | 0.88 | 8.02 | 0 | 5.22 | 0.06 | 0 |
| 2.55 | 2.74 | 3.38 | 0.10 | 5.37 | 0.54 | 0 |
| 2.65 | 3.34 | 1.17 | 0.58 | 2.81 | 1.60 | 0.06 |
| 2.75 | 2.60 | 0.40 | 1.02 | 0.86 | 2.08 | 0.59 |
| 2.85 | 1.50 | 0.18 | 1.36 | 0.17 | 1.68 | 2.77 |
| 2.95 | 0.67 | 0.12 | 1.28 | 0.04 | 1.07 | 5.66 |
| 3.05 | 0.63 | 0.06 | 0.92 | 0.02 | 0.58 | 6.04 |
| 3.15 | 1.29 | 0.02 | 0.49 | 0.04 | 0.30 | 5.06 |
| 3.25 | 2.41 | 0.01 | 0.39 | 0.11 | 0.14 | 3.65 |
| 3.35 | 3.20 | 0.01 | 0.39 | 0.28 | 0.08 | 2.72 |
| 3.45 | 2.72 | 0.05 | 0.36 | 0.55 | 0.04 | 2.08 |
| 3.55 | 1.42 | 0.18 | 0.23 | 0.97 | 0.01 | 1.73 |
| 3.65 | 0.90 | 0.42 | 0.12 | 1.55 | 0.01 | 1.55 |
| 3.75 | 1.54 | 0.58 | 0.13 | 2.25 | 0 | 1.46 |
| 3.85 | 1.62 | 0.61 | 0.32 | 2.57 | 0 | 1.40 |
| 3.95 | 1.19 | 0.86 | 0.70 | 1.95 | 0 | 1.15 |
| 4.05 | 1.30 | 1.54 | 1.02 | 1.29 | 0.01 | 1.21 |
| 4.15 | 1.23 | 2.20 | 1.17 | 1.41 | 0.07 | 1.31 |
| 4.25 | 0.76 | 2.85 | 0.92 | 1.80 | 0.21 | 1.40 |
| 4.35 | 0.48 | 3.54 | 0.72 | 2.18 | 0.56 | 1.39 |
| 4.45 | 0.46 | 3.61 | 0.76 | 2.44 | 0.97 | 1.42 |
| 4.55 | 0.96 | 2.80 | 0.88 | 2.29 | 1.36 | 1.55 |
| 4.65 | 2.06 | 1.55 | 0.92 | 1.96 | 1.51 | 1.72 |
| 4.75 | 2.38 | 0.57 | 0.85 | 1.72 | 1.46 | 1.82 |
| 4.85 | 1.62 | 0.20 | 0.73 | 1.16 | 1.24 | 1.79 |
| 4.95 | 0.68 | 0.09 | 0.69 | 0.56 | 1.01 | 1.36 |
| 5.05 | 0.25 | 0.15 | 0.60 | 0.27 | 0.79 | 0.91 |
| 5.15 | 0.20 | 0.28 | 0.46 | 0.18 | 0.66 | 0.58 |
| 5.25 | 0.25 | 0.43 | 0.30 | 0.14 | 0.55 | 0.31 |
| 5.35 | 0.23 | 0.60 | 0.29 | 0.17 | 0.54 | 0.30 |
| 5.45 | 0.29 | 0.89 | 0.46 | 0.33 | 0.59 | 0.35 |
| 5.55 | 0.59 | 1.16 | 0.63 | 0.64 | 0.59 | 0.39 |
| 5.65 | 1.09 | 1.36 | 0.67 | 1.01 | 0.64 | 0.57 |
| 5.75 | 1.66 | 1.51 | 0.67 | 1.33 | 0.69 | 0.82 |
| 5.85 | 1.94 | 1.64 | 0.71 | 1.55 | 0.79 | 1.32 |
| 5.95 | 2.03 | 1.51 | 0.79 | 1.76 | 0.95 | 1.94 |

At 550 K:

| r (Å) | Si–Si | Si–Ni | Si–In | Ni–Ni | Ni–In | In–In |
| --- | --- | --- | --- | --- | --- | --- |
| 2.05 | 0 | 0.05 | 0 | 0 | 0 | 0 |
| 2.15 | 0 | 1.30 | 0 | 0 | 0 | 0 |
| 2.25 | 0.01 | 6.58 | 0 | 0.42 | 0 | 0 |
| 2.35 | 0.16 | 10.65 | 0 | 2.56 | 0.01 | 0 |
| 2.45 | 1.11 | 7.67 | 0.01 | 5.00 | 0.11 | 0 |
| 2.55 | 2.53 | 3.74 | 0.14 | 4.96 | 0.61 | 0.01 |
| 2.65 | 3.06 | 1.37 | 0.55 | 2.85 | 1.37 | 0.16 |
| 2.75 | 2.50 | 0.51 | 1.01 | 1.08 | 1.82 | 0.90 |
| 2.85 | 1.56 | 0.24 | 1.21 | 0.29 | 1.64 | 2.84 |
| 2.95 | 0.91 | 0.13 | 1.18 | 0.09 | 1.07 | 4.92 |
| 3.05 | 0.84 | 0.07 | 0.91 | 0.04 | 0.66 | 5.45 |
| 3.15 | 1.37 | 0.04 | 0.60 | 0.08 | 0.39 | 5.03 |
| 3.25 | 2.29 | 0.03 | 0.44 | 0.17 | 0.21 | 3.75 |
| 3.35 | 2.86 | 0.03 | 0.37 | 0.31 | 0.12 | 3.01 |
| 3.45 | 2.58 | 0.07 | 0.35 | 0.58 | 0.06 | 2.37 |
| 3.55 | 1.67 | 0.19 | 0.26 | 0.97 | 0.03 | 1.91 |
| 3.65 | 1.23 | 0.36 | 0.18 | 1.53 | 0.01 | 1.60 |
| 3.75 | 1.43 | 0.54 | 0.20 | 2.14 | 0.01 | 1.40 |
| 3.85 | 1.52 | 0.68 | 0.37 | 2.32 | 0.01 | 1.32 |
| 3.95 | 1.28 | 0.95 | 0.64 | 1.99 | 0.01 | 1.35 |
| 4.05 | 1.26 | 1.54 | 0.88 | 1.51 | 0.04 | 1.16 |
| 4.15 | 1.10 | 2.20 | 1.01 | 1.53 | 0.10 | 1.23 |
| 4.25 | 0.77 | 2.90 | 0.95 | 1.82 | 0.25 | 1.28 |
| 4.35 | 0.57 | 3.38 | 0.81 | 2.12 | 0.57 | 1.45 |
| 4.45 | 0.59 | 3.42 | 0.79 | 2.38 | 0.88 | 1.50 |
| 4.55 | 1.06 | 2.69 | 0.84 | 2.22 | 1.23 | 1.59 |
| 4.65 | 1.88 | 1.64 | 0.86 | 1.98 | 1.39 | 1.68 |
| 4.75 | 2.23 | 0.75 | 0.82 | 1.65 | 1.36 | 1.61 |
| 4.85 | 1.59 | 0.31 | 0.70 | 1.23 | 1.20 | 1.52 |
| 4.95 | 0.81 | 0.15 | 0.66 | 0.63 | 1.04 | 1.34 |
| 5.05 | 0.36 | 0.18 | 0.61 | 0.34 | 0.85 | 0.96 |
| 5.15 | 0.22 | 0.28 | 0.50 | 0.20 | 0.69 | 0.70 |
| 5.25 | 0.24 | 0.43 | 0.40 | 0.16 | 0.59 | 0.56 |
| 5.35 | 0.25 | 0.63 | 0.38 | 0.21 | 0.54 | 0.41 |
| 5.45 | 0.34 | 0.88 | 0.46 | 0.37 | 0.54 | 0.43 |
| 5.55 | 0.64 | 1.10 | 0.56 | 0.67 | 0.58 | 0.51 |
| 5.65 | 1.04 | 1.36 | 0.61 | 1.01 | 0.64 | 0.73 |
| 5.75 | 1.53 | 1.51 | 0.64 | 1.30 | 0.74 | 1.00 |
| 5.85 | 1.92 | 1.57 | 0.69 | 1.50 | 0.83 | 1.40 |
| 5.95 | 2.08 | 1.45 | 0.77 | 1.74 | 0.93 | 1.78 |

At 650 K:

| r (Å) | Si–Si | Si–Ni | Si–In | Ni–Ni | Ni–In | In–In |
| --- | --- | --- | --- | --- | --- | --- |
| 2.05 | 0 | 0.12 | 0 | 0 | 0 | 0 |
| 2.15 | 0 | 1.80 | 0 | 0.03 | 0 | 0 |
| 2.25 | 0.01 | 7.32 | 0 | 0.73 | 0 | 0 |
| 2.35 | 0.26 | 10.26 | 0 | 3.30 | 0.01 | 0 |
| 2.45 | 1.21 | 7.49 | 0.01 | 4.95 | 0.13 | 0 |
| 2.55 | 2.63 | 3.66 | 0.09 | 4.53 | 0.58 | 0 |
| 2.65 | 2.88 | 1.52 | 0.27 | 2.70 | 1.13 | 0.08 |
| 2.75 | 2.32 | 0.54 | 0.66 | 1.09 | 1.43 | 0.53 |
| 2.85 | 1.64 | 0.25 | 0.93 | 0.32 | 1.34 | 1.78 |
| 2.95 | 1.09 | 0.14 | 1.03 | 0.10 | 1.04 | 3.20 |
| 3.05 | 1.13 | 0.07 | 1.05 | 0.05 | 0.65 | 4.89 |
| 3.15 | 1.51 | 0.04 | 0.87 | 0.06 | 0.42 | 5.06 |
| 3.25 | 2.26 | 0.02 | 0.73 | 0.14 | 0.28 | 4.57 |
| 3.35 | 2.68 | 0.03 | 0.59 | 0.28 | 0.22 | 3.72 |
| 3.45 | 2.50 | 0.06 | 0.47 | 0.63 | 0.15 | 3.38 |
| 3.55 | 1.80 | 0.16 | 0.37 | 1.03 | 0.13 | 2.77 |
| 3.65 | 1.47 | 0.31 | 0.31 | 1.67 | 0.10 | 2.35 |
| 3.75 | 1.53 | 0.52 | 0.34 | 2.22 | 0.09 | 2.06 |
| 3.85 | 1.55 | 0.79 | 0.40 | 2.40 | 0.08 | 1.73 |
| 3.95 | 1.27 | 1.21 | 0.49 | 2.01 | 0.09 | 1.42 |
| 4.05 | 1.20 | 1.79 | 0.57 | 1.58 | 0.13 | 1.17 |
| 4.15 | 1.03 | 2.39 | 0.62 | 1.58 | 0.20 | 0.99 |
| 4.25 | 0.78 | 3.00 | 0.62 | 1.90 | 0.34 | 0.96 |
| 4.35 | 0.59 | 3.42 | 0.63 | 2.32 | 0.47 | 0.93 |
| 4.45 | 0.77 | 3.31 | 0.69 | 2.48 | 0.64 | 0.99 |
| 4.55 | 1.32 | 2.57 | 0.77 | 2.33 | 0.88 | 1.04 |
| 4.65 | 2.03 | 1.61 | 0.84 | 2.12 | 1.03 | 1.11 |
| 4.75 | 2.10 | 0.75 | 0.80 | 1.72 | 1.11 | 1.11 |
| 4.85 | 1.45 | 0.35 | 0.79 | 1.02 | 1.08 | 1.04 |
| 4.95 | 0.74 | 0.20 | 0.72 | 0.54 | 1.01 | 0.92 |
| 5.05 | 0.33 | 0.22 | 0.61 | 0.28 | 0.91 | 0.82 |
| 5.15 | 0.22 | 0.31 | 0.50 | 0.18 | 0.80 | 0.74 |
| 5.25 | 0.23 | 0.44 | 0.42 | 0.18 | 0.69 | 0.66 |
| 5.35 | 0.26 | 0.64 | 0.40 | 0.25 | 0.58 | 0.68 |
| 5.45 | 0.37 | 0.91 | 0.43 | 0.45 | 0.50 | 0.84 |
| 5.55 | 0.64 | 1.19 | 0.51 | 0.70 | 0.48 | 1.05 |
| 5.65 | 1.15 | 1.40 | 0.59 | 1.03 | 0.51 | 1.36 |
| 5.75 | 1.68 | 1.56 | 0.67 | 1.42 | 0.63 | 1.68 |
| 5.85 | 2.11 | 1.58 | 0.75 | 1.72 | 0.74 | 2.07 |
| 5.95 | 2.32 | 1.52 | 0.90 | 1.92 | 0.89 | 2.19 |

At 775 K:

| r (Å) | Si–Si | Si–Ni | Si–In | Ni–Ni | Ni–In | In–In |
| --- | --- | --- | --- | --- | --- | --- |
| 2.05 | 0 | 0.20 | 0 | 0 | 0 | 0 |
| 2.15 | 0 | 2.18 | 0 | 0.05 | 0 | 0 |
| 2.25 | 0.05 | 6.94 | 0 | 0.67 | 0 | 0 |
| 2.35 | 0.38 | 9.25 | 0 | 2.93 | 0.01 | 0 |
| 2.45 | 1.42 | 7.23 | 0.03 | 4.66 | 0.15 | 0 |
| 2.55 | 2.42 | 3.98 | 0.14 | 4.53 | 0.50 | 0.02 |
| 2.65 | 2.71 | 1.78 | 0.42 | 2.74 | 1.11 | 0.22 |
| 2.75 | 2.23 | 0.76 | 0.80 | 1.33 | 1.40 | 1.00 |
| 2.85 | 1.67 | 0.34 | 1.10 | 0.50 | 1.33 | 2.36 |
| 2.95 | 1.17 | 0.18 | 1.03 | 0.18 | 1.08 | 3.87 |
| 3.05 | 1.10 | 0.09 | 0.89 | 0.10 | 0.79 | 4.40 |
| 3.15 | 1.49 | 0.06 | 0.72 | 0.11 | 0.50 | 4.56 |
| 3.25 | 2.19 | 0.05 | 0.55 | 0.19 | 0.34 | 4.00 |
| 3.35 | 2.48 | 0.06 | 0.42 | 0.38 | 0.25 | 3.47 |
| 3.45 | 2.36 | 0.10 | 0.38 | 0.62 | 0.15 | 3.11 |
| 3.55 | 1.95 | 0.19 | 0.31 | 0.98 | 0.11 | 2.59 |
| 3.65 | 1.53 | 0.35 | 0.31 | 1.49 | 0.08 | 2.28 |
| 3.75 | 1.48 | 0.52 | 0.34 | 1.93 | 0.05 | 1.99 |
| 3.85 | 1.55 | 0.76 | 0.43 | 2.20 | 0.04 | 1.69 |
| 3.95 | 1.35 | 1.11 | 0.53 | 2.00 | 0.06 | 1.54 |
| 4.05 | 1.23 | 1.66 | 0.67 | 1.74 | 0.10 | 1.33 |
| 4.15 | 1.05 | 2.31 | 0.75 | 1.78 | 0.19 | 1.22 |
| 4.25 | 0.76 | 2.88 | 0.77 | 1.96 | 0.33 | 1.09 |
| 4.35 | 0.66 | 3.21 | 0.83 | 2.17 | 0.53 | 1.02 |
| 4.45 | 0.77 | 3.10 | 0.80 | 2.25 | 0.82 | 1.09 |
| 4.55 | 1.27 | 2.55 | 0.81 | 2.11 | 0.98 | 1.02 |
| 4.65 | 1.78 | 1.76 | 0.77 | 1.99 | 1.10 | 1.04 |
| 4.75 | 1.94 | 0.95 | 0.75 | 1.71 | 1.14 | 1.06 |
| 4.85 | 1.47 | 0.50 | 0.69 | 1.24 | 1.11 | 1.04 |
| 4.95 | 0.88 | 0.28 | 0.62 | 0.75 | 0.98 | 0.93 |
| 5.05 | 0.52 | 0.25 | 0.55 | 0.41 | 0.88 | 0.94 |
| 5.15 | 0.31 | 0.31 | 0.49 | 0.26 | 0.76 | 0.83 |
| 5.25 | 0.27 | 0.44 | 0.46 | 0.22 | 0.63 | 0.82 |
| 5.35 | 0.28 | 0.63 | 0.45 | 0.27 | 0.55 | 0.89 |
| 5.45 | 0.46 | 0.90 | 0.49 | 0.42 | 0.48 | 0.94 |
| 5.55 | 0.69 | 1.13 | 0.55 | 0.68 | 0.46 | 1.13 |
| 5.65 | 1.05 | 1.34 | 0.59 | 1.02 | 0.49 | 1.35 |
| 5.75 | 1.51 | 1.47 | 0.64 | 1.27 | 0.60 | 1.52 |
| 5.85 | 1.89 | 1.52 | 0.70 | 1.52 | 0.76 | 1.72 |
| 5.95 | 2.07 | 1.47 | 0.78 | 1.73 | 0.90 | 1.84 |

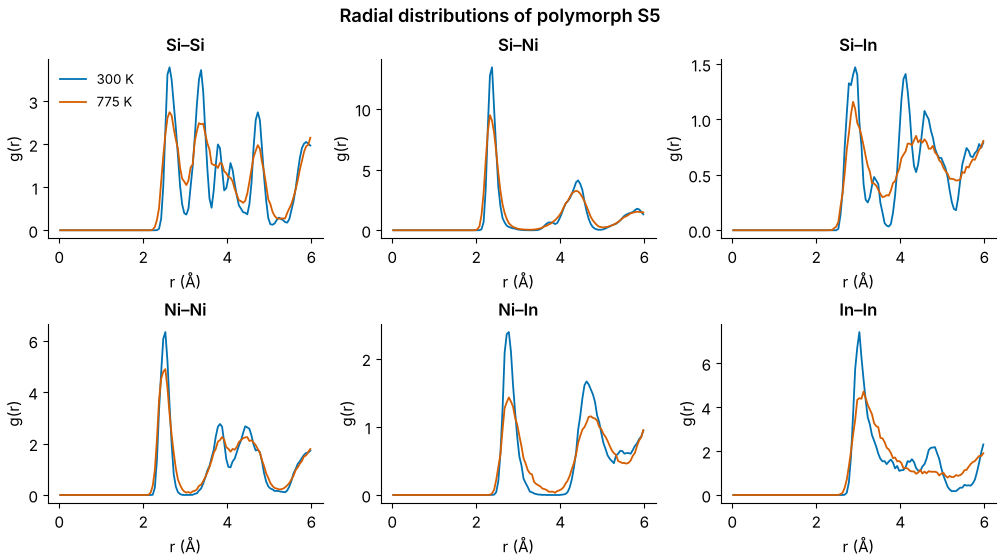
The radial distribution of each pair of elements in polymorph S5, at 300 and 775 K.

The number of neighbours is the integral of 4πr²ρ g(r) out to the minimum after the first peak, on the finer steps. A peak under 0.8 doesn't count, and a pair is left out unless g(r), smoothed, then falls to under 1 and under 0.6 of the peak within the range gathered.

| T (K) | Pair | Peak (Å) | Height | Minimum (Å) | Of the second round the first | Of the first round the second |
| --- | --- | --- | --- | --- | --- | --- |
| 300 | Si–Si | 2.62 | 3.8 | 3.05 | 2.67 | 2.67 |
| 425 | Si–Si | 2.62 | 3.5 | 3.05 | 2.68 | 2.68 |
| 550 | Si–Si | 2.62 | 3.1 | 3.05 | 2.69 | 2.69 |
| 300 | Si–Ni | 2.38 | 13.4 | 3.30 | 5.67 | 5.67 |
| 425 | Si–Ni | 2.38 | 11.6 | 3.30 | 5.67 | 5.67 |
| 550 | Si–Ni | 2.33 | 10.7 | 3.30 | 5.67 | 5.67 |
| 650 | Si–Ni | 2.33 | 10.5 | 3.30 | 5.66 | 5.66 |
| 775 | Si–Ni | 2.33 | 9.5 | 3.30 | 5.67 | 5.67 |
| 300 | Si–In | 2.93 | 1.5 | 3.75 | 1.34 | 2.01 |
| 425 | Si–In | 2.83 | 1.4 | 3.70 | 1.33 | 2.00 |
| 550 | Si–In | 2.93 | 1.2 | 3.70 | 1.33 | 2.00 |
| 650 | Si–In | 2.98 | 1.1 | 3.70 | 1.41 | 2.11 |
| 775 | Si–In | 2.88 | 1.2 | 3.65 | 1.28 | 1.92 |
| 300 | Ni–Ni | 2.53 | 6.3 | 3.05 | 3.33 | 3.33 |
| 425 | Ni–Ni | 2.53 | 5.7 | 3.10 | 3.34 | 3.34 |
| 550 | Ni–Ni | 2.48 | 5.3 | 3.10 | 3.35 | 3.35 |
| 650 | Ni–Ni | 2.48 | 5.1 | 3.10 | 3.34 | 3.34 |
| 775 | Ni–Ni | 2.53 | 4.9 | 3.10 | 3.36 | 3.36 |
| 300 | Ni–In | 2.78 | 2.4 | 3.90 | 1.33 | 2.00 |
| 425 | Ni–In | 2.73 | 2.1 | 3.85 | 1.33 | 2.00 |
| 550 | Ni–In | 2.78 | 1.9 | 3.85 | 1.33 | 2.00 |
| 650 | Ni–In | 2.73 | 1.4 | 3.90 | 1.31 | 1.97 |
| 775 | Ni–In | 2.78 | 1.4 | 3.85 | 1.32 | 1.98 |
| 550 | In–In | 3.08 | 5.5 | 5.45 | 15.25 | 15.25 |
| 650 | In–In | 3.12 | 5.1 | 5.30 | 13.53 | 13.53 |
| 775 | In–In | 3.12 | 4.7 | 5.20 | 13.28 | 13.28 |

### Vibrational spectra

Each element's spectrum is the power of the Fourier transform of its velocities, in overlapping windows of 4 ps, with the frequencies corrected for the time step. For comparison the 1152 harmonic modes of the same box were found at 0 K by finite displacements, up to 13.0 THz, and none is imaginary beyond 0.3i THz. The difference between the two is from expansion and anharmonic motion.

The spectrum of Si in 1/THz, smoothed by a Gaussian of σ = 0.15 THz, up to 14.9 THz and without the empty rows:

| THz | Harmonic | 300 K | 425 K | 550 K | 650 K | 775 K |
| --- | --- | --- | --- | --- | --- | --- |
| 0.12 | 0.002 | 0.000 | 0.001 | 0.001 | 0.004 | 0.002 |
| 0.38 | 0.001 | 0.001 | 0.002 | 0.002 | 0.004 | 0.002 |
| 0.62 | 0.003 | 0.001 | 0.003 | 0.002 | 0.003 | 0.002 |
| 0.88 | 0.002 | 0.002 | 0.003 | 0.003 | 0.004 | 0.005 |
| 1.12 | 0.002 | 0.005 | 0.007 | 0.006 | 0.006 | 0.008 |
| 1.38 | 0.009 | 0.010 | 0.011 | 0.009 | 0.009 | 0.010 |
| 1.62 | 0.015 | 0.013 | 0.013 | 0.012 | 0.013 | 0.013 |
| 1.88 | 0.014 | 0.015 | 0.015 | 0.015 | 0.016 | 0.017 |
| 2.12 | 0.015 | 0.017 | 0.018 | 0.019 | 0.020 | 0.022 |
| 2.38 | 0.020 | 0.022 | 0.024 | 0.026 | 0.025 | 0.030 |
| 2.62 | 0.022 | 0.029 | 0.031 | 0.033 | 0.032 | 0.037 |
| 2.88 | 0.033 | 0.036 | 0.036 | 0.038 | 0.036 | 0.040 |
| 3.12 | 0.037 | 0.040 | 0.038 | 0.039 | 0.038 | 0.041 |
| 3.38 | 0.037 | 0.039 | 0.038 | 0.039 | 0.038 | 0.041 |
| 3.62 | 0.034 | 0.036 | 0.038 | 0.038 | 0.037 | 0.041 |
| 3.88 | 0.036 | 0.035 | 0.038 | 0.036 | 0.038 | 0.042 |
| 4.12 | 0.029 | 0.035 | 0.039 | 0.039 | 0.040 | 0.046 |
| 4.38 | 0.030 | 0.038 | 0.042 | 0.045 | 0.046 | 0.053 |
| 4.62 | 0.035 | 0.044 | 0.045 | 0.050 | 0.054 | 0.059 |
| 4.88 | 0.042 | 0.047 | 0.049 | 0.054 | 0.063 | 0.064 |
| 5.12 | 0.047 | 0.046 | 0.052 | 0.055 | 0.072 | 0.071 |
| 5.38 | 0.039 | 0.049 | 0.060 | 0.064 | 0.082 | 0.082 |
| 5.62 | 0.048 | 0.064 | 0.073 | 0.079 | 0.090 | 0.094 |
| 5.88 | 0.066 | 0.077 | 0.083 | 0.090 | 0.094 | 0.102 |
| 6.12 | 0.063 | 0.085 | 0.095 | 0.100 | 0.102 | 0.106 |
| 6.38 | 0.079 | 0.097 | 0.107 | 0.111 | 0.112 | 0.110 |
| 6.62 | 0.097 | 0.110 | 0.116 | 0.118 | 0.119 | 0.116 |
| 6.88 | 0.129 | 0.126 | 0.127 | 0.123 | 0.125 | 0.121 |
| 7.12 | 0.142 | 0.139 | 0.130 | 0.124 | 0.130 | 0.124 |
| 7.38 | 0.163 | 0.129 | 0.119 | 0.125 | 0.133 | 0.125 |
| 7.62 | 0.122 | 0.111 | 0.113 | 0.124 | 0.132 | 0.124 |
| 7.88 | 0.079 | 0.115 | 0.121 | 0.124 | 0.125 | 0.119 |
| 8.12 | 0.093 | 0.132 | 0.126 | 0.124 | 0.114 | 0.115 |
| 8.38 | 0.178 | 0.124 | 0.116 | 0.119 | 0.113 | 0.121 |
| 8.62 | 0.135 | 0.106 | 0.111 | 0.119 | 0.127 | 0.132 |
| 8.88 | 0.099 | 0.113 | 0.129 | 0.135 | 0.139 | 0.136 |
| 9.12 | 0.075 | 0.141 | 0.154 | 0.149 | 0.141 | 0.135 |
| 9.38 | 0.121 | 0.167 | 0.164 | 0.148 | 0.140 | 0.134 |
| 9.62 | 0.196 | 0.172 | 0.158 | 0.146 | 0.132 | 0.131 |
| 9.88 | 0.194 | 0.158 | 0.143 | 0.143 | 0.119 | 0.128 |
| 10.12 | 0.198 | 0.137 | 0.141 | 0.147 | 0.114 | 0.126 |
| 10.38 | 0.093 | 0.151 | 0.164 | 0.162 | 0.119 | 0.123 |
| 10.62 | 0.091 | 0.203 | 0.184 | 0.156 | 0.123 | 0.118 |
| 10.88 | 0.349 | 0.202 | 0.157 | 0.125 | 0.119 | 0.105 |
| 11.12 | 0.279 | 0.129 | 0.104 | 0.093 | 0.101 | 0.087 |
| 11.38 | 0.069 | 0.075 | 0.071 | 0.072 | 0.079 | 0.069 |
| 11.62 | 0.046 | 0.061 | 0.062 | 0.062 | 0.064 | 0.059 |
| 11.88 | 0.064 | 0.062 | 0.061 | 0.058 | 0.056 | 0.054 |
| 12.12 | 0.120 | 0.063 | 0.055 | 0.052 | 0.052 | 0.050 |
| 12.38 | 0.064 | 0.052 | 0.046 | 0.046 | 0.049 | 0.047 |
| 12.62 | 0.031 | 0.035 | 0.036 | 0.038 | 0.045 | 0.042 |
| 12.88 | 0.008 | 0.021 | 0.026 | 0.029 | 0.038 | 0.035 |
| 13.12 | 0.004 | 0.014 | 0.018 | 0.021 | 0.029 | 0.027 |
| 13.38 | 0.000 | 0.009 | 0.013 | 0.015 | 0.021 | 0.020 |
| 13.62 | 0.000 | 0.007 | 0.009 | 0.011 | 0.016 | 0.016 |
| 13.88 | 0.000 | 0.005 | 0.007 | 0.009 | 0.012 | 0.013 |
| 14.12 | 0.000 | 0.004 | 0.006 | 0.008 | 0.010 | 0.011 |
| 14.38 | 0.000 | 0.004 | 0.005 | 0.007 | 0.009 | 0.010 |
| 14.62 | 0.000 | 0.003 | 0.004 | 0.006 | 0.007 | 0.008 |
| 14.88 | 0.000 | 0.003 | 0.004 | 0.005 | 0.006 | 0.007 |

The spectrum of Ni in 1/THz, smoothed by a Gaussian of σ = 0.15 THz, up to 14.9 THz and without the empty rows:

| THz | Harmonic | 300 K | 425 K | 550 K | 650 K | 775 K |
| --- | --- | --- | --- | --- | --- | --- |
| 0.12 | 0.005 | 0.000 | 0.001 | 0.002 | 0.008 | 0.005 |
| 0.38 | 0.002 | 0.002 | 0.004 | 0.005 | 0.010 | 0.004 |
| 0.62 | 0.006 | 0.003 | 0.006 | 0.006 | 0.008 | 0.006 |
| 0.88 | 0.006 | 0.007 | 0.010 | 0.010 | 0.011 | 0.013 |
| 1.12 | 0.008 | 0.017 | 0.022 | 0.020 | 0.017 | 0.022 |
| 1.38 | 0.044 | 0.037 | 0.041 | 0.036 | 0.026 | 0.031 |
| 1.62 | 0.084 | 0.059 | 0.057 | 0.053 | 0.041 | 0.045 |
| 1.88 | 0.079 | 0.069 | 0.066 | 0.068 | 0.059 | 0.065 |
| 2.12 | 0.070 | 0.075 | 0.078 | 0.087 | 0.076 | 0.086 |
| 2.38 | 0.079 | 0.092 | 0.099 | 0.106 | 0.095 | 0.111 |
| 2.62 | 0.078 | 0.112 | 0.122 | 0.124 | 0.118 | 0.137 |
| 2.88 | 0.111 | 0.136 | 0.138 | 0.140 | 0.138 | 0.156 |
| 3.12 | 0.136 | 0.158 | 0.152 | 0.155 | 0.157 | 0.173 |
| 3.38 | 0.149 | 0.171 | 0.168 | 0.173 | 0.171 | 0.183 |
| 3.62 | 0.179 | 0.179 | 0.178 | 0.176 | 0.172 | 0.177 |
| 3.88 | 0.195 | 0.174 | 0.175 | 0.163 | 0.162 | 0.163 |
| 4.12 | 0.137 | 0.161 | 0.164 | 0.160 | 0.152 | 0.160 |
| 4.38 | 0.149 | 0.159 | 0.158 | 0.161 | 0.150 | 0.160 |
| 4.62 | 0.158 | 0.156 | 0.151 | 0.153 | 0.151 | 0.151 |
| 4.88 | 0.154 | 0.147 | 0.138 | 0.140 | 0.148 | 0.139 |
| 5.12 | 0.139 | 0.131 | 0.124 | 0.126 | 0.136 | 0.130 |
| 5.38 | 0.121 | 0.121 | 0.128 | 0.128 | 0.130 | 0.135 |
| 5.62 | 0.091 | 0.138 | 0.147 | 0.140 | 0.134 | 0.138 |
| 5.88 | 0.163 | 0.147 | 0.143 | 0.137 | 0.131 | 0.132 |
| 6.12 | 0.152 | 0.129 | 0.127 | 0.129 | 0.126 | 0.127 |
| 6.38 | 0.112 | 0.122 | 0.124 | 0.124 | 0.124 | 0.120 |
| 6.62 | 0.124 | 0.119 | 0.121 | 0.118 | 0.119 | 0.110 |
| 6.88 | 0.128 | 0.110 | 0.110 | 0.108 | 0.110 | 0.098 |
| 7.12 | 0.125 | 0.100 | 0.094 | 0.095 | 0.099 | 0.086 |
| 7.38 | 0.105 | 0.087 | 0.081 | 0.085 | 0.091 | 0.077 |
| 7.62 | 0.074 | 0.076 | 0.075 | 0.076 | 0.086 | 0.071 |
| 7.88 | 0.065 | 0.070 | 0.071 | 0.068 | 0.076 | 0.063 |
| 8.12 | 0.061 | 0.067 | 0.064 | 0.060 | 0.061 | 0.054 |
| 8.38 | 0.094 | 0.056 | 0.051 | 0.050 | 0.049 | 0.051 |
| 8.62 | 0.066 | 0.040 | 0.042 | 0.045 | 0.046 | 0.050 |
| 8.88 | 0.021 | 0.038 | 0.045 | 0.048 | 0.049 | 0.050 |
| 9.12 | 0.020 | 0.047 | 0.051 | 0.050 | 0.050 | 0.050 |
| 9.38 | 0.047 | 0.053 | 0.051 | 0.048 | 0.051 | 0.050 |
| 9.62 | 0.055 | 0.052 | 0.048 | 0.047 | 0.048 | 0.047 |
| 9.88 | 0.055 | 0.049 | 0.045 | 0.048 | 0.043 | 0.044 |
| 10.12 | 0.048 | 0.044 | 0.045 | 0.046 | 0.043 | 0.041 |
| 10.38 | 0.046 | 0.042 | 0.044 | 0.043 | 0.045 | 0.037 |
| 10.62 | 0.029 | 0.045 | 0.041 | 0.037 | 0.041 | 0.034 |
| 10.88 | 0.060 | 0.042 | 0.036 | 0.031 | 0.035 | 0.030 |
| 11.12 | 0.049 | 0.030 | 0.028 | 0.026 | 0.030 | 0.026 |
| 11.38 | 0.015 | 0.021 | 0.021 | 0.021 | 0.027 | 0.021 |
| 11.62 | 0.017 | 0.016 | 0.016 | 0.018 | 0.022 | 0.017 |
| 11.88 | 0.015 | 0.016 | 0.015 | 0.015 | 0.017 | 0.015 |
| 12.12 | 0.023 | 0.016 | 0.015 | 0.014 | 0.014 | 0.013 |
| 12.38 | 0.016 | 0.015 | 0.013 | 0.013 | 0.013 | 0.012 |
| 12.62 | 0.018 | 0.011 | 0.011 | 0.011 | 0.013 | 0.011 |
| 12.88 | 0.006 | 0.007 | 0.008 | 0.009 | 0.012 | 0.010 |
| 13.12 | 0.004 | 0.004 | 0.006 | 0.006 | 0.009 | 0.008 |
| 13.38 | 0.000 | 0.003 | 0.004 | 0.004 | 0.007 | 0.006 |
| 13.62 | 0.000 | 0.002 | 0.002 | 0.003 | 0.005 | 0.005 |
| 13.88 | 0.000 | 0.001 | 0.002 | 0.003 | 0.004 | 0.004 |
| 14.12 | 0.000 | 0.001 | 0.002 | 0.002 | 0.003 | 0.003 |
| 14.38 | 0.000 | 0.001 | 0.001 | 0.002 | 0.003 | 0.003 |
| 14.62 | 0.000 | 0.001 | 0.001 | 0.002 | 0.002 | 0.002 |
| 14.88 | 0.000 | 0.001 | 0.001 | 0.001 | 0.002 | 0.002 |

The spectrum of In in 1/THz, smoothed by a Gaussian of σ = 0.15 THz, up to 14.9 THz and without the empty rows:

| THz | Harmonic | 300 K | 425 K | 550 K | 650 K | 775 K |
| --- | --- | --- | --- | --- | --- | --- |
| 0.12 | 0.010 | 0.001 | 0.002 | 0.004 | 0.027 | 0.021 |
| 0.38 | 0.002 | 0.006 | 0.012 | 0.015 | 0.081 | 0.061 |
| 0.62 | 0.022 | 0.043 | 0.061 | 0.066 | 0.184 | 0.147 |
| 0.88 | 0.153 | 0.126 | 0.148 | 0.157 | 0.279 | 0.230 |
| 1.12 | 0.177 | 0.211 | 0.240 | 0.250 | 0.295 | 0.280 |
| 1.38 | 0.255 | 0.296 | 0.323 | 0.317 | 0.288 | 0.312 |
| 1.62 | 0.327 | 0.330 | 0.333 | 0.325 | 0.304 | 0.321 |
| 1.88 | 0.257 | 0.282 | 0.276 | 0.288 | 0.314 | 0.305 |
| 2.12 | 0.230 | 0.245 | 0.243 | 0.259 | 0.307 | 0.289 |
| 2.38 | 0.224 | 0.244 | 0.239 | 0.245 | 0.288 | 0.282 |
| 2.62 | 0.248 | 0.237 | 0.229 | 0.239 | 0.268 | 0.273 |
| 2.88 | 0.222 | 0.237 | 0.238 | 0.251 | 0.251 | 0.259 |
| 3.12 | 0.250 | 0.268 | 0.263 | 0.270 | 0.231 | 0.237 |
| 3.38 | 0.289 | 0.274 | 0.268 | 0.277 | 0.205 | 0.205 |
| 3.62 | 0.251 | 0.259 | 0.255 | 0.259 | 0.167 | 0.169 |
| 3.88 | 0.246 | 0.254 | 0.237 | 0.211 | 0.123 | 0.134 |
| 4.12 | 0.266 | 0.226 | 0.196 | 0.152 | 0.088 | 0.105 |
| 4.38 | 0.273 | 0.156 | 0.129 | 0.103 | 0.062 | 0.078 |
| 4.62 | 0.126 | 0.082 | 0.071 | 0.066 | 0.044 | 0.056 |
| 4.88 | 0.034 | 0.042 | 0.042 | 0.043 | 0.032 | 0.041 |
| 5.12 | 0.017 | 0.026 | 0.029 | 0.031 | 0.025 | 0.032 |
| 5.38 | 0.012 | 0.020 | 0.024 | 0.026 | 0.021 | 0.026 |
| 5.62 | 0.010 | 0.017 | 0.020 | 0.022 | 0.018 | 0.021 |
| 5.88 | 0.007 | 0.015 | 0.018 | 0.019 | 0.014 | 0.018 |
| 6.12 | 0.010 | 0.015 | 0.017 | 0.017 | 0.012 | 0.014 |
| 6.38 | 0.012 | 0.014 | 0.015 | 0.015 | 0.010 | 0.012 |
| 6.62 | 0.011 | 0.012 | 0.012 | 0.012 | 0.008 | 0.010 |
| 6.88 | 0.010 | 0.011 | 0.010 | 0.010 | 0.007 | 0.008 |
| 7.12 | 0.009 | 0.009 | 0.008 | 0.008 | 0.005 | 0.007 |
| 7.38 | 0.009 | 0.007 | 0.006 | 0.006 | 0.004 | 0.005 |
| 7.62 | 0.006 | 0.005 | 0.005 | 0.005 | 0.003 | 0.004 |
| 7.88 | 0.003 | 0.003 | 0.004 | 0.004 | 0.003 | 0.003 |
| 8.12 | 0.001 | 0.003 | 0.003 | 0.003 | 0.002 | 0.003 |
| 8.38 | 0.002 | 0.002 | 0.002 | 0.002 | 0.002 | 0.002 |
| 8.62 | 0.002 | 0.002 | 0.002 | 0.002 | 0.002 | 0.002 |
| 8.88 | 0.001 | 0.001 | 0.002 | 0.002 | 0.001 | 0.002 |
| 9.12 | 0.000 | 0.001 | 0.002 | 0.002 | 0.001 | 0.002 |
| 9.38 | 0.001 | 0.001 | 0.001 | 0.001 | 0.001 | 0.001 |
| 9.62 | 0.001 | 0.001 | 0.001 | 0.001 | 0.001 | 0.001 |
| 9.88 | 0.001 | 0.001 | 0.001 | 0.001 | 0.001 | 0.001 |
| 10.12 | 0.001 | 0.001 | 0.001 | 0.001 | 0.001 | 0.001 |
| 10.38 | 0.000 | 0.001 | 0.001 | 0.001 | 0.001 | 0.001 |
| 10.62 | 0.001 | 0.001 | 0.001 | 0.001 | 0.001 | 0.001 |
| 10.88 | 0.002 | 0.001 | 0.001 | 0.001 | 0.000 | 0.001 |
| 11.12 | 0.001 | 0.001 | 0.000 | 0.000 | 0.000 | 0.000 |

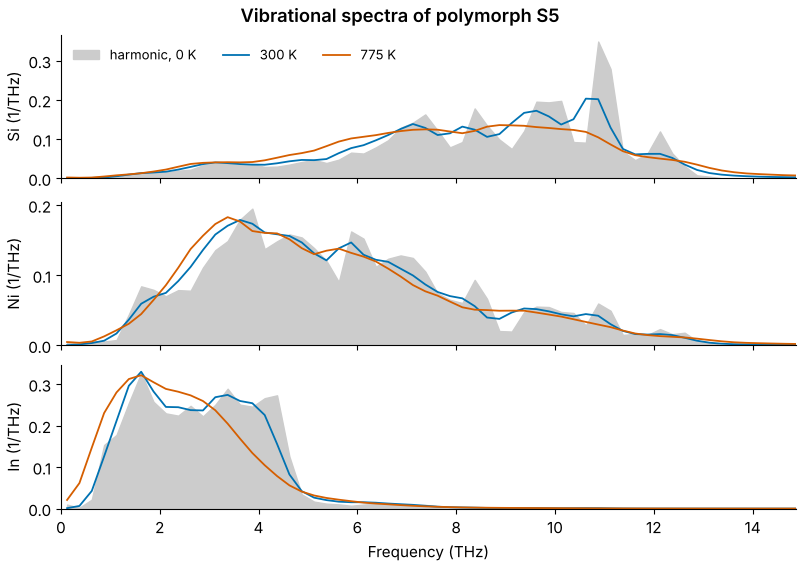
Each element's vibrational spectrum in polymorph S5, from its velocities at 300 and 775 K, over the harmonic spectrum of the same box at 0 K (grey). Each curve has an area of 1.

Each element's mean frequency is the first moment of its spectrum before smoothing, from 0.2 THz to a quarter above the highest harmonic mode. Broad tails count in it, so it can rise while the peaks fall. The table has it in THz, with the error from the scatter between parts of the run, and its change from the harmonic one.

| Element | Harmonic | 300 K | 425 K | 550 K | 650 K | 775 K |
| --- | --- | --- | --- | --- | --- | --- |
| Si | 8.58 | 8.41 ± 0.02 (−2.0%) | 8.31 ± 0.03 (−3.1%) | 8.25 ± 0.03 (−3.8%) | 8.19 ± 0.03 (−4.6%) | 8.10 ± 0.02 (−5.5%) |
| Ni | 5.70 | 5.60 ± 0.01 (−1.7%) | 5.56 ± 0.02 (−2.3%) | 5.55 ± 0.01 (−2.5%) | 5.68 ± 0.02 (−0.2%) | 5.51 ± 0.03 (−3.2%) |
| In | 2.89 | 2.82 ± 0.02 (−2.3%) | 2.75 ± 0.02 (−4.6%) | 2.71 ± 0.01 (−6.0%) | 2.36 ± 0.02 (−18.3%) | 2.48 ± 0.02 (−14.2%) |
